# Simulated properties of Sr5Ge2Cl2, polymorph S16

The nominal charges in Sr5Ge2Cl2 are Sr +2, Ge -4 and Cl -1. A structure search gave the polymorphs and their orderings their names. “The learned potential” is the interatomic potential of that search. Our DFT code, like VASP, is a plane-wave DFT code. These logs supplement a report on the compound, whose other calculations supply the inputs that aren't derived here.

S16, an ordered state, as relaxed in r²SCAN+rVV10 with no U, in fractional coordinates:
Iba2; a 7.454, b 18.084, c 16.453, α 90.0, β 90.0, γ 90.0
Sr 8c 0.333 0.877 0.252
Sr 8c 0.800 0.182 0.619
Sr 8c 0.803 0.072 0.885
Sr 4a 0.000 0.000 0.073
Sr 4b 0.500 0.000 0.045
Sr 8c 0.510 0.239 0.447
Ge 8c 0.747 0.347 0.569
Ge 8c 0.273 0.403 0.435
Cl 8c 0.798 0.286 0.294
Cl 8c 0.285 0.039 0.207
Sr has 5 or 6 Ge/Cl at 3.01–3.47 Å.
By those neighbours, the Sr polyhedra share corners, edges and faces with one another and form a three-dimensional network. All the bonds between cations and anions together form a three-dimensional network.

A calculation below may use another cell or other axes, or relax the structure again.

## Charges and bonding of Sr5Ge2Cl2 in polymorph S16

It is one ordered structure, in space group Iba2.

Bader's analysis divides space at the surfaces across which the electron density has no gradient, so that each nucleus has a basin. The basins were found in the density of all electrons, rebuilt from the projector-augmented waves, with the weights of Yu and Trinkle in critic2. The smooth valence density was then added up in them, since a grid can't resolve the cusps at the nuclei.

The cell has 36 atoms, and these vectors in Å, which fix the axes x, y and z and all fractional coordinates: a₁ = (7.4541, 0.0000, 0.0000); a₂ = (-3.7270, 9.0422, 8.2263); a₃ = (3.7270, -9.0422, 8.2263). The density is that of r²SCAN+rVV10 in VASP at 600 eV, on a 3×2×2 mesh of k-points, and is tabulated on a grid of 108×192×192 points.

```
       N       E                     dE             d eps       ncg     rms          rms(c)
DAV:   1    -0.594897085725E+03   -0.59490E+03   -0.12487E+01  2732   0.136E+01    0.606E+01
DAV:   2    -0.594721964969E+03    0.17512E+00   -0.90732E-01  3720   0.530E+00    0.343E+01
DAV:   3    -0.594714056091E+03    0.79089E-02   -0.73459E-01  3452   0.267E+00    0.514E+00
DAV:   4    -0.594695769709E+03    0.18286E-01   -0.18385E-01  3816   0.203E+00    0.380E+00
DAV:   5    -0.594698391451E+03   -0.26217E-02   -0.20053E-02  4328   0.382E-01    0.848E-01
DAV:   6    -0.594698225231E+03    0.16622E-03   -0.87175E-04  3408   0.144E-01    0.460E-01
DAV:   7    -0.594698111598E+03    0.11363E-03   -0.11402E-04  3126   0.500E-02    0.207E-01
DAV:   8    -0.594698098892E+03    0.12705E-04   -0.45776E-05  2144   0.265E-02    0.598E-02
DAV:   9    -0.594698088570E+03    0.10322E-04   -0.53571E-06  1682   0.134E-02
   1 F= -.59469809E+03 E0= -.59469809E+03  d E =-.498242E-22
```

This is critic2's table, with the atoms in order of atomic number. Volumes are in bohr³, each of 0.14818 Å³. The last column has the valence electrons in each basin, and the columns cp, ncp and mult, which label the sites, aren't used. Nor are Pop and Lap, the sums of the whole density and its Laplacian, which the cusps spoil.

```
* Integrated atomic properties
# Integrable properties 1 to 4
# Id   cp   ncp   Name  Z   mult     Volume            Pop             Lap          electrons
  1    1    1      Cl   17  --   2.19925347E+02  1.76442343E+01 -2.34145329E+00  7.91709993E+00
  2    2    2      Cl   17  --   2.16523010E+02  1.86374596E+01 -4.85717340E-02  7.92022629E+00
  3    3    1      Cl   17  --   2.20761200E+02  1.75088500E+01 -3.00512186E-01  7.91924476E+00
  4    4    2      Cl   17  --   2.16523089E+02  1.86374589E+01  1.17718312E-01  7.92022561E+00
  5    5    1      Cl   17  --   2.20760962E+02  1.75088497E+01  2.50593721E-01  7.91924446E+00
  6    6    2      Cl   17  --   2.16433609E+02  1.76242461E+01 -6.50956631E+00  7.91987963E+00
  7    7    1      Cl   17  --   2.19925056E+02  1.76442332E+01 -2.17563703E+00  7.91709886E+00
  8    8    2      Cl   17  --   2.16434009E+02  1.76242488E+01 -4.73802053E+00  7.91988227E+00
  9    9    3      Ge   32  --   3.43757850E+02  3.34520666E+01 -7.28918292E-01  1.64152617E+01
  10   10   4      Ge   32  --   3.46825692E+02  5.48779014E+01 -1.17513821E+01  1.64129091E+01
  11   11   3      Ge   32  --   3.43532683E+02  3.36867439E+01  6.56834931E+00  1.64146115E+01
  12   12   4      Ge   32  --   3.46825331E+02  5.48778992E+01 -1.11927156E+01  1.64129068E+01
  13   13   3      Ge   32  --   3.43533031E+02  3.36867451E+01  6.89211619E+00  1.64146126E+01
  14   14   4      Ge   32  --   3.46819741E+02  4.28883425E+01  3.83923464E+00  1.64120780E+01
  15   15   3      Ge   32  --   3.43757947E+02  3.34520664E+01 -1.54043688E+00  1.64152614E+01
  16   16   4      Ge   32  --   3.46819904E+02  4.28883436E+01  2.98970384E+00  1.64120791E+01
  17   17   5      Sr   38  --   1.53415197E+02  3.67695535E+01  9.51526644E-01  8.59491782E+00
  18   18   5      Sr   38  --   1.53415153E+02  3.67695534E+01  1.16841987E+00  8.59491763E+00
  19   19   6      Sr   38  --   1.51640217E+02  4.89490475E+01 -4.83020307E+00  8.67044959E+00
  20   20   7      Sr   38  --   1.52441693E+02  3.51555411E+01  9.18268897E+00  8.67911983E+00
  21   21   6      Sr   38  --   1.51187661E+02  3.79662280E+01 -1.12236036E+00  8.66774496E+00
  22   22   7      Sr   38  --   1.52441294E+02  3.51555397E+01  8.85134588E+00  8.67911846E+00
  23   23   8      Sr   38  --   1.43179253E+02  8.55595243E+01  9.95015622E+00  8.69328802E+00
  24   24   9      Sr   38  --   1.43458871E+02  3.54150941E+01 -2.66857136E+00  8.67865729E+00
  25   25   10     Sr   38  --   1.43187626E+02  3.62152468E+01  1.54642733E-01  8.70654756E+00
  26   26   10     Sr   38  --   1.42851082E+02  3.54952222E+01 -5.46966292E-01  8.70454736E+00
  27   27   5      Sr   38  --   1.53595898E+02  3.96380732E+01 -5.66037519E-01  8.59569471E+00
  28   28   5      Sr   38  --   1.53595732E+02  3.96380725E+01 -7.89227502E-01  8.59569406E+00
  29   29   6      Sr   38  --   1.51187662E+02  3.79662274E+01 -9.26609710E-01  8.66774435E+00
  30   30   7      Sr   38  --   1.52322290E+02  3.56809412E+01  1.17129878E+00  8.67902019E+00
  31   31   6      Sr   38  --   1.51640243E+02  4.89490474E+01 -4.50697035E+00  8.67044949E+00
  32   32   7      Sr   38  --   1.52322561E+02  3.56809426E+01  1.14180065E+00  8.67902159E+00
  33   33   9      Sr   38  --   1.43581027E+02  3.54155155E+01 -1.06876791E+01  8.67907648E+00
  34   34   8      Sr   38  --   1.42753336E+02  8.55564820E+01  1.49647544E+01  8.69026530E+00
  35   35   10     Sr   38  --   1.43187732E+02  3.62152480E+01  1.75307248E-01  8.70654878E+00
  36   36   10     Sr   38  --   1.42851409E+02  3.54952258E+01 -3.97818128E-01  8.70455094E+00
------------------------------------------------------------------------------------------------
  Sum                            7.48341440E+03  1.32632602E+03  4.25334767E-11  3.67999997E+02
```

critic2 took 17.8 s, reading the grids included, with 16 threads (AMD EPYC).

The basins hold 368.000 of the cell's 368 valence electrons, and fill 1108.93 of its 1108.93 Å³. An atom's charge is the valence count that the calculation gives it, less the electrons N in its basin. Its radius is that of a sphere of the basin's volume.

| Site | Atoms | Fractional position | Valence | N | Charge (e) | Volume (Å³) | Radius (Å) |
| --- | --- | --- | --- | --- | --- | --- | --- |
| Sr1 | 4 | 0.210 0.129 0.375 | 10 | 8.595 | +1.405 | 22.75 | 1.76 |
| Sr2 | 4 | 0.983 0.802 0.437 | 10 | 8.669 | +1.331 | 22.44 | 1.75 |
| Sr3 | 4 | 0.874 0.956 0.813 | 10 | 8.679 | +1.321 | 22.58 | 1.75 |
| Sr4 | 2 | 0.000 0.073 0.073 | 10 | 8.692 | +1.308 | 21.19 | 1.72 |
| Sr5 | 2 | 0.500 0.045 0.045 | 10 | 8.679 | +1.321 | 21.27 | 1.72 |
| Sr6 | 4 | 0.749 0.685 0.208 | 10 | 8.706 | +1.294 | 21.19 | 1.72 |
| Ge1 | 4 | 0.094 0.916 0.221 | 14 | 16.415 | -2.415 | 50.92 | 2.30 |
| Ge2 | 4 | 0.676 0.838 0.031 | 14 | 16.412 | -2.412 | 51.39 | 2.31 |
| Cl1 | 4 | 0.085 0.580 0.007 | 7 | 7.918 | -0.918 | 32.65 | 1.98 |
| Cl2 | 4 | 0.324 0.246 0.167 | 7 | 7.920 | -0.920 | 32.08 | 1.97 |

For an error bar the charges were found again in r²SCAN with lighter settings: 500 eV, a 2×1×1 mesh, a grid of 90×160×160 points and no rVV10.

```
* Integrated atomic properties
# Integrable properties 1 to 4
# Id   cp   ncp   Name  Z   mult     Volume            Pop             Lap          electrons
  1    1    1      Cl   17  --   2.19627531E+02  1.78413849E+01 -3.98899862E+00  7.91465661E+00
  2    2    2      Cl   17  --   2.16192308E+02  1.78273568E+01 -9.64378602E-01  7.91767476E+00
  3    3    1      Cl   17  --   2.20486448E+02  1.89051230E+01 -1.24130593E-01  7.91682033E+00
  4    4    2      Cl   17  --   2.16194240E+02  1.78273715E+01 -9.27992570E-01  7.91768937E+00
  5    5    1      Cl   17  --   2.20486202E+02  1.89051155E+01 -3.06496001E-02  7.91681285E+00
  6    6    2      Cl   17  --   2.16101599E+02  1.76289203E+01 -1.09785762E+00  7.91735568E+00
  7    7    1      Cl   17  --   2.19629474E+02  1.78413838E+01 -3.85665695E+00  7.91465551E+00
  8    8    2      Cl   17  --   2.16098231E+02  1.76288979E+01 -1.12030433E+00  7.91733325E+00
  9    9    3      Ge   32  --   3.44068937E+02  3.28235862E+01  2.03049236E+00  1.64241392E+01
  10   10   4      Ge   32  --   3.47116348E+02  4.11799297E+01  3.75276742E+00  1.64224919E+01
  11   11   3      Ge   32  --   3.43845387E+02  3.28742444E+01 -2.63584791E-01  1.64234816E+01
  12   12   4      Ge   32  --   3.47121949E+02  4.11799654E+01  3.24958767E+00  1.64225276E+01
  13   13   3      Ge   32  --   3.43844991E+02  3.28742357E+01 -1.52844500E-01  1.64234729E+01
  14   14   4      Ge   32  --   3.47113435E+02  3.67439687E+01  4.45073780E+00  1.64217176E+01
  15   15   3      Ge   32  --   3.44070525E+02  3.28235834E+01  2.13760868E+00  1.64241363E+01
  16   16   4      Ge   32  --   3.47112907E+02  3.67439668E+01  4.32809614E+00  1.64217157E+01
  17   17   5      Sr   38  --   1.53611341E+02  3.67975248E+01  4.94549887E-01  8.59328452E+00
  18   18   5      Sr   38  --   1.53611672E+02  3.67975273E+01  5.21732959E-01  8.59328708E+00
  19   19   6      Sr   38  --   1.51548503E+02  3.53920292E+01 -7.85906250E-02  8.66753560E+00
  20   20   7      Sr   38  --   1.52396792E+02  3.81860129E+01  3.32595064E+00  8.67679462E+00
  21   21   6      Sr   38  --   1.51086798E+02  3.55447243E+01 -1.81894318E-01  8.66480320E+00
  22   22   7      Sr   38  --   1.52395665E+02  3.81860037E+01  3.28719469E+00  8.67678543E+00
  23   23   8      Sr   38  --   1.43062014E+02  3.52562635E+01  1.72196499E-01  8.68911991E+00
  24   24   9      Sr   38  --   1.43463589E+02  4.12050087E+01 -1.02886569E+01  8.67519391E+00
  25   25   10     Sr   38  --   1.43199417E+02  3.50402552E+01 -2.59276706E-01  8.70371751E+00
  26   26   10     Sr   38  --   1.42862420E+02  3.50929614E+01  3.47795226E-01  8.70172560E+00
  27   27   5      Sr   38  --   1.53803831E+02  3.65822909E+01  2.32948063E+00  8.59411124E+00
  28   28   5      Sr   38  --   1.53804251E+02  3.65822903E+01  2.41559531E+00  8.59411068E+00
  29   29   6      Sr   38  --   1.51086332E+02  3.55447250E+01 -1.36499775E-01  8.66480381E+00
  30   30   7      Sr   38  --   1.52269138E+02  4.20944660E+01 -3.95210386E+00  8.67664898E+00
  31   31   6      Sr   38  --   1.51548832E+02  3.53920354E+01  5.24620868E-02  8.66754176E+00
  32   32   7      Sr   38  --   1.52269046E+02  4.20944707E+01 -3.97245604E+00  8.67665364E+00
  33   33   9      Sr   38  --   1.43583903E+02  4.12054931E+01 -5.29656610E-01  8.67560509E+00
  34   34   8      Sr   38  --   1.42637279E+02  3.52532309E+01 -1.03263140E+00  8.68614641E+00
  35   35   10     Sr   38  --   1.43199424E+02  3.50402533E+01 -1.71287509E-01  8.70371557E+00
  36   36   10     Sr   38  --   1.42863639E+02  3.50929700E+01  2.34203957E-01  8.70173420E+00
------------------------------------------------------------------------------------------------
  Sum                            7.48341440E+03  1.17402957E+03 -8.17240720E-12  3.68000000E+02
```

critic2 took 12.5 s, reading the grids included, with 16 threads (AMD EPYC).

Then they were found with those settings in the hybrid HSE06.

```
       N       E                     dE             d eps       ncg     rms          rms(c)
DAV:   1    -0.245284319487E+03   -0.24528E+03   -0.70356E+00  1016   0.957E+00    0.237E+01
DAV:   2    -0.245370598134E+03   -0.86279E-01   -0.65377E-01  1280   0.243E+00    0.363E+01
DAV:   3    -0.245354557226E+03    0.16041E-01   -0.50905E-02  1352   0.599E-01    0.315E+01
DAV:   4    -0.245347824024E+03    0.67332E-02   -0.17303E-02   896   0.343E-01    0.238E+01
DAV:   5    -0.245346779067E+03    0.10450E-02   -0.96026E-03   896   0.289E-01    0.179E+01
DAV:   6    -0.245346726658E+03    0.52410E-04   -0.24361E-03   664   0.195E-01    0.135E+01
DAV:   7    -0.245346715699E+03    0.10959E-04   -0.78263E-04   544   0.156E-01    0.101E+01
DAV:   8    -0.245346734011E+03   -0.18313E-04   -0.55187E-04   544   0.125E-01    0.759E+00
DAV:   9    -0.245346773924E+03   -0.39912E-04   -0.39719E-04   544   0.993E-02    0.570E+00
DAV:  10    -0.245346815355E+03   -0.41432E-04   -0.28913E-04   544   0.879E-02    0.428E+00
DAV:  11    -0.245346846996E+03   -0.31641E-04   -0.18682E-04   544   0.737E-02    0.321E+00
DAV:  12    -0.245346871610E+03   -0.24614E-04   -0.12852E-04   520   0.565E-02    0.241E+00
DAV:  13    -0.245346889334E+03   -0.17724E-04   -0.84096E-05   520   0.452E-02    0.180E+00
DAV:  14    -0.245346902204E+03   -0.12870E-04   -0.58474E-05   520   0.370E-02
   1 F= -.24534690E+03 E0= -.24534690E+03  d E =-.761724E-30
```

```
* Integrated atomic properties
# Integrable properties 1 to 4
# Id   cp   ncp   Name  Z   mult     Volume            Pop             Lap          electrons
  1    1    1      Cl   17  --   2.19140076E+02  1.78418899E+01 -3.96331298E+00  7.91521716E+00
  2    2    2      Cl   17  --   2.15717471E+02  1.78273394E+01 -1.12317756E+00  7.91778232E+00
  3    3    1      Cl   17  --   2.20025251E+02  1.89056808E+01 -4.32601762E-01  7.91744289E+00
  4    4    2      Cl   17  --   2.15717521E+02  1.78273397E+01 -1.04755290E+00  7.91778438E+00
  5    5    1      Cl   17  --   2.20025205E+02  1.89056801E+01 -3.29712764E-01  7.91744316E+00
  6    6    2      Cl   17  --   2.15615592E+02  1.76288656E+01 -1.21789737E+00  7.91742460E+00
  7    7    1      Cl   17  --   2.19140053E+02  1.78418896E+01 -3.82898217E+00  7.91521749E+00
  8    8    2      Cl   17  --   2.15615566E+02  1.76288658E+01 -1.31596787E+00  7.91742476E+00
  9    9    3      Ge   32  --   3.43380837E+02  3.27980309E+01  2.26799704E+00  1.63982741E+01
  10   10   4      Ge   32  --   3.46279966E+02  4.11534573E+01  3.28859618E+00  1.63957361E+01
  11   11   3      Ge   32  --   3.43129467E+02  3.28485729E+01 -2.90476613E-01  1.63974819E+01
  12   12   4      Ge   32  --   3.46279948E+02  4.11534519E+01  2.70085678E+00  1.63957355E+01
  13   13   3      Ge   32  --   3.43129509E+02  3.28485681E+01 -1.29878974E-01  1.63974848E+01
  14   14   4      Ge   32  --   3.46309231E+02  3.67176136E+01  3.44047634E+00  1.63950435E+01
  15   15   3      Ge   32  --   3.43380816E+02  3.27980251E+01  2.39939689E+00  1.63982746E+01
  16   16   4      Ge   32  --   3.46309175E+02  3.67176162E+01  3.34254974E+00  1.63950421E+01
  17   17   5      Sr   38  --   1.54404947E+02  3.68064492E+01  6.34098463E-01  8.60228830E+00
  18   18   5      Sr   38  --   1.54405034E+02  3.68064538E+01  6.99366187E-01  8.60229085E+00
  19   19   6      Sr   38  --   1.51936423E+02  3.54008636E+01 -3.39146546E-01  8.67648804E+00
  20   20   7      Sr   38  --   1.52832653E+02  3.81952548E+01  3.88522733E+00  8.68615021E+00
  21   21   6      Sr   38  --   1.51443577E+02  3.55532604E+01 -1.49911423E-01  8.67346501E+00
  22   22   7      Sr   38  --   1.52832717E+02  3.81952582E+01  3.78498348E+00  8.68615294E+00
  23   23   8      Sr   38  --   1.43447827E+02  3.52674013E+01  2.08826225E-01  8.70037351E+00
  24   24   9      Sr   38  --   1.44013304E+02  4.12187527E+01 -1.05593255E+01  8.68895634E+00
  25   25   10     Sr   38  --   1.43647234E+02  3.50527327E+01 -1.63792560E-01  8.71625966E+00
  26   26   10     Sr   38  --   1.43280280E+02  3.51052013E+01  2.31453738E-01  8.71402765E+00
  27   27   5      Sr   38  --   1.54604137E+02  3.65912320E+01  2.49038247E+00  8.60313192E+00
  28   28   5      Sr   38  --   1.54604138E+02  3.65912257E+01  2.57199754E+00  8.60313264E+00
  29   29   6      Sr   38  --   1.51443554E+02  3.55532632E+01 -1.21595530E-01  8.67346509E+00
  30   30   7      Sr   38  --   1.52676832E+02  4.21036376E+01 -2.75126884E+00  8.68593256E+00
  31   31   6      Sr   38  --   1.51936434E+02  3.54008626E+01 -1.84793489E-01  8.67648824E+00
  32   32   7      Sr   38  --   1.52676820E+02  4.21036350E+01 -2.73395066E+00  8.68593416E+00
  33   33   9      Sr   38  --   1.44132869E+02  4.12192387E+01 -4.05521494E-01  8.68936646E+00
  34   34   8      Sr   38  --   1.42972404E+02  3.52639773E+01 -9.00943856E-01  8.69700041E+00
  35   35   10     Sr   38  --   1.43647191E+02  3.50527368E+01 -6.10586596E-02  8.71625749E+00
  36   36   10     Sr   38  --   1.43280339E+02  3.51052100E+01  1.04661160E-01  8.71402911E+00
------------------------------------------------------------------------------------------------
  Sum                            7.48341440E+03  1.17402953E+03  5.12173637E-13  3.68000000E+02
```

The error bar is the root of the sum of the squares of the two changes in each element's mean. It covers the settings and the choice between these two functionals, and not the choice of how to divide space.

| Element | First run (e) | Lighter settings (e) | HSE06 (e) | ± |
| --- | --- | --- | --- | --- |
| Sr | +1.333 | +1.336 | +1.325 | 0.011 |
| Ge | -2.414 | -2.423 | -2.397 | 0.028 |
| Cl | -0.919 | -0.917 | -0.917 | 0.002 |

Hirshfeld's rule divides space otherwise. It shares the density at each point among the atoms in proportion to their free, neutral densities, and usually gives smaller charges. Here it was applied to the smooth valence density of the first run.

```
* Integrated atomic properties
# Integrable properties 1 to 4
# Id   cp   ncp   Name  Z   mult     Volume            Pop             Lap          electrons
  1    1    1      Cl   17  --   1.40462611E+02  1.67865920E+01 -1.92786271E+00  7.06659873E+00
  2    2    2      Cl   17  --   1.38067396E+02  1.77739145E+01 -1.95437463E+00  7.06406414E+00
  3    3    1      Cl   17  --   1.40462591E+02  1.66490627E+01 -1.92461788E+00  7.06659850E+00
  4    4    2      Cl   17  --   1.38067396E+02  1.77739145E+01 -1.95436635E+00  7.06406414E+00
  5    5    1      Cl   17  --   1.40462591E+02  1.66490627E+01 -1.92463619E+00  7.06659850E+00
  6    6    2      Cl   17  --   1.38067349E+02  1.67610484E+01 -1.93599407E+00  7.06406476E+00
  7    7    1      Cl   17  --   1.40462611E+02  1.67865920E+01 -1.92787051E+00  7.06659873E+00
  8    8    2      Cl   17  --   1.38067349E+02  1.67610484E+01 -1.93600717E+00  7.06406476E+00
  9    9    3      Ge   32  --   1.76393599E+02  3.14414811E+01 -1.39848487E+00  1.43790131E+01
  10   10   4      Ge   32  --   1.76775094E+02  5.28707522E+01 -1.62592355E+00  1.43800840E+01
  11   11   3      Ge   32  --   1.76393588E+02  3.16768076E+01 -1.40090211E+00  1.43790131E+01
  12   12   4      Ge   32  --   1.76775094E+02  5.28707522E+01 -1.62586769E+00  1.43800840E+01
  13   13   3      Ge   32  --   1.76393588E+02  3.16768076E+01 -1.40092884E+00  1.43790131E+01
  14   14   4      Ge   32  --   1.76775145E+02  4.08820290E+01 -1.49518874E+00  1.43800854E+01
  15   15   3      Ge   32  --   1.76393599E+02  3.14414811E+01 -1.39850608E+00  1.43790131E+01
  16   16   4      Ge   32  --   1.76775145E+02  4.08820290E+01 -1.49523089E+00  1.43800854E+01
  17   17   5      Sr   38  --   2.66581728E+02  3.79377068E+01  1.63347950E+00  9.76714972E+00
  18   18   5      Sr   38  --   2.66581728E+02  3.79377068E+01  1.63346251E+00  9.76714972E+00
  19   19   6      Sr   38  --   2.52512528E+02  5.00833264E+01  1.30514604E+00  9.81101189E+00
  20   20   7      Sr   38  --   2.53729903E+02  3.62850649E+01  1.32980095E+00  9.81579040E+00
  21   21   6      Sr   38  --   2.52512492E+02  3.91032113E+01  1.31551517E+00  9.81101124E+00
  22   22   7      Sr   38  --   2.53729903E+02  3.62850649E+01  1.32979630E+00  9.81579040E+00
  23   23   8      Sr   38  --   2.33849248E+02  8.67023473E+01  1.35010961E+00  9.84521330E+00
  24   24   9      Sr   38  --   2.35371157E+02  3.65886383E+01  1.29467433E+00  9.86209229E+00
  25   25   10     Sr   38  --   2.31720569E+02  3.73615230E+01  1.26033171E+00  9.86263386E+00
  26   26   10     Sr   38  --   2.31720659E+02  3.66434991E+01  1.26652652E+00  9.86263485E+00
  27   27   5      Sr   38  --   2.66581661E+02  4.08054487E+01  1.64906772E+00  9.76714861E+00
  28   28   5      Sr   38  --   2.66581661E+02  4.08054487E+01  1.64902595E+00  9.76714861E+00
  29   29   6      Sr   38  --   2.52512492E+02  3.91032113E+01  1.31548503E+00  9.81101124E+00
  30   30   7      Sr   38  --   2.53729881E+02  3.68105641E+01  1.29692681E+00  9.81579018E+00
  31   31   6      Sr   38  --   2.52512528E+02  5.00833264E+01  1.30512702E+00  9.81101189E+00
  32   32   7      Sr   38  --   2.53729881E+02  3.68105641E+01  1.29691894E+00  9.81579018E+00
  33   33   9      Sr   38  --   2.35370883E+02  3.65886356E+01  1.25356319E+00  9.86208866E+00
  34   34   8      Sr   38  --   2.33849524E+02  8.67023308E+01  1.31485449E+00  9.84521720E+00
  35   35   10     Sr   38  --   2.31720569E+02  3.73615230E+01  1.26040269E+00  9.86263386E+00
  36   36   10     Sr   38  --   2.31720659E+02  3.66434991E+01  1.26654780E+00  9.86263485E+00
------------------------------------------------------------------------------------------------
  Sum                            7.48341440E+03  1.32632602E+03 -7.47774109E-09  3.67999997E+02
```

critic2 took 29.5 s, reading the grids included, with 16 threads (AMD EPYC).

| Element | Valence | Mean N | Hirshfeld charge (e) | Bader charge (e) |
| --- | --- | --- | --- | --- |
| Sr | 10 | 9.822 | +0.178 | +1.333 |
| Ge | 14 | 14.380 | -0.380 | -2.414 |
| Cl | 7 | 7.065 | -0.065 | -0.919 |

The nominal charges are oxidation states that were assumed with the composition, and not calculated, so they need not be this structure's. Against them the mean Bader charges are Sr +1.33 for +2 (67%), Ge -2.41 for -4 (60%) and Cl -0.92 for -1 (92%).

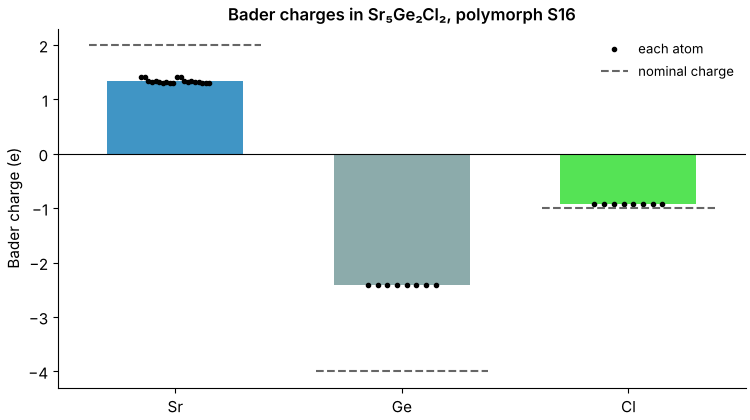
The Bader charge of each atom (dots) and each element's mean (bars), with the assumed nominal charges (dashed).

Neighbours are pairs with no third atom in the sphere that they span, and within 1.2 times either atom's nearest distance, with each distance scaled by the two covalent radii. A contact with under a fifth of the density of the densest one between the same elements is left out, as is one whose line dips twice. Along each pair's straight line the density of all electrons was interpolated, and its least value found. That lies close to the bond critical point of an unbent bond. It is low where closed shells touch, and higher where electrons are shared. Its place divides the distance into two radii.

| Pair | Distance (Å) | In the cell | Least density (e/Å³) | First radius (Å) | Second radius (Å) |
| --- | --- | --- | --- | --- | --- |
| Sr2–Ge1 | 3.126 | 4 | 0.162 | 1.47 | 1.66 |
| Sr1–Ge1 | 3.130 | 4 | 0.154 | 1.47 | 1.66 |
| Sr1–Ge2 | 3.143 | 4 | 0.151 | 1.48 | 1.67 |
| Sr3–Ge2 | 3.158 | 4 | 0.155 | 1.48 | 1.67 |
| Sr6–Ge1 | 3.213 | 4 | 0.140 | 1.48 | 1.74 |
| Sr5–Ge2 | 3.235 | 4 | 0.133 | 1.49 | 1.75 |
| Sr6–Ge2 | 3.235 | 4 | 0.139 | 1.49 | 1.75 |
| Sr3–Ge2 | 3.300 | 4 | 0.126 | 1.52 | 1.78 |
| Sr4–Ge1 | 3.316 | 4 | 0.125 | 1.53 | 1.79 |
| Sr6–Ge1 | 3.317 | 4 | 0.129 | 1.53 | 1.79 |
| Sr4–Ge2 | 3.328 | 4 | 0.129 | 1.53 | 1.80 |
| Sr5–Ge1 | 3.365 | 4 | 0.116 | 1.55 | 1.82 |
| Sr3–Ge1 | 3.384 | 4 | 0.118 | 1.52 | 1.86 |
| Sr2–Ge2 | 3.416 | 4 | 0.114 | 1.54 | 1.88 |
| Sr6–Ge2 | 3.472 | 4 | 0.104 | 1.60 | 1.87 |
| Sr2–Ge1 | 3.473 | 4 | 0.102 | 1.56 | 1.91 |
| Sr6–Cl1 | 3.008 | 4 | 0.134 | 1.44 | 1.56 |
| Sr2–Cl1 | 3.014 | 4 | 0.131 | 1.45 | 1.57 |
| Sr2–Cl2 | 3.027 | 4 | 0.131 | 1.45 | 1.57 |
| Sr1–Cl2 | 3.048 | 4 | 0.119 | 1.46 | 1.58 |
| Sr3–Cl2 | 3.055 | 4 | 0.120 | 1.47 | 1.59 |
| Sr3–Cl1 | 3.071 | 4 | 0.121 | 1.47 | 1.60 |
| Sr4–Cl2 | 3.142 | 4 | 0.103 | 1.51 | 1.63 |
| Sr1–Cl1 | 3.185 | 4 | 0.089 | 1.53 | 1.66 |
| Sr5–Cl2 | 3.190 | 4 | 0.091 | 1.53 | 1.66 |
| Sr1–Cl1 | 3.275 | 4 | 0.077 | 1.54 | 1.74 |
| Sr1–Cl2 | 3.312 | 4 | 0.070 | 1.56 | 1.76 |
| Sr6–Cl1 | 3.418 | 4 | 0.061 | 1.64 | 1.78 |
| Sr2–Sr6 | 3.544 | 4 | 0.046 | 1.77 | 1.77 |
| Sr3–Sr4 | 3.661 | 4 | 0.046 | 1.83 | 1.83 |
| Sr2–Sr4 | 3.699 | 4 | 0.039 | 1.85 | 1.85 |
| Sr3–Sr5 | 3.705 | 4 | 0.044 | 1.85 | 1.85 |
| Sr2–Sr6 | 3.711 | 4 | 0.046 | 1.86 | 1.86 |
| Sr6–Sr6 | 3.749 | 4 | 0.048 | 1.87 | 1.87 |
| Sr4–Sr5 | 3.755 | 4 | 0.046 | 1.88 | 1.88 |
| Sr3–Sr6 | 3.841 | 4 | 0.036 | 1.92 | 1.92 |
| Sr3–Sr3 | 3.914 | 2 | 0.052 | 1.96 | 1.96 |
| Sr3–Sr6 | 3.954 | 4 | 0.038 | 1.98 | 1.98 |
| Sr1–Sr6 | 4.000 | 4 | 0.039 | 2.00 | 2.00 |
| Sr1–Sr2 | 4.151 | 4 | 0.045 | 2.08 | 2.08 |
| Sr2–Sr5 | 4.169 | 4 | 0.035 | 2.08 | 2.08 |
| Sr1–Sr3 | 4.232 | 4 | 0.026 | 2.12 | 2.12 |
| Sr1–Sr2 | 4.250 | 4 | 0.027 | 2.14 | 2.11 |
| Sr1–Sr5 | 4.255 | 4 | 0.036 | 2.21 | 2.04 |
| Sr1–Sr3 | 4.261 | 4 | 0.045 | 2.17 | 2.09 |

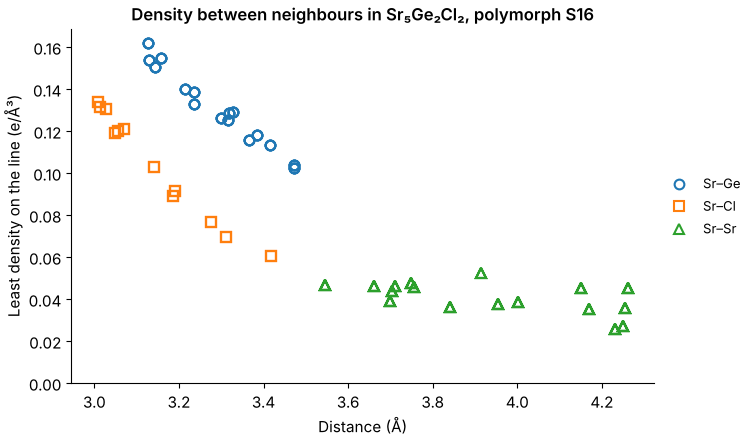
The least electron density on the straight line between each pair of neighbours, against their distance.

This is the density in e/Å³ along the densest contact of each pair of elements, against the share of the way from the first atom to the second.

| Share | Sr–Ge, 3.13 Å | Sr–Cl, 3.01 Å | Sr–Sr, 3.91 Å |
| --- | --- | --- | --- |
| 0.15 | 6.18 | 7.17 | 3.35 |
| 0.20 | 2.87 | 3.2 | 1.55 |
| 0.25 | 1.54 | 1.81 | 0.614 |
| 0.30 | 0.756 | 0.932 | 0.232 |
| 0.35 | 0.37 | 0.454 | 0.103 |
| 0.40 | 0.212 | 0.231 | 0.0646 |
| 0.45 | 0.165 | 0.146 | 0.0543 |
| 0.50 | 0.169 | 0.138 | 0.0523 |
| 0.55 | 0.203 | 0.183 | 0.0543 |
| 0.60 | 0.26 | 0.288 | 0.0646 |
| 0.65 | 0.35 | 0.481 | 0.103 |
| 0.70 | 0.498 | 0.804 | 0.232 |
| 0.75 | 0.846 | 1.29 | 0.614 |
| 0.80 | 2.2 | 1.84 | 1.55 |
| 0.85 | 9.19 | 2.74 | 3.35 |

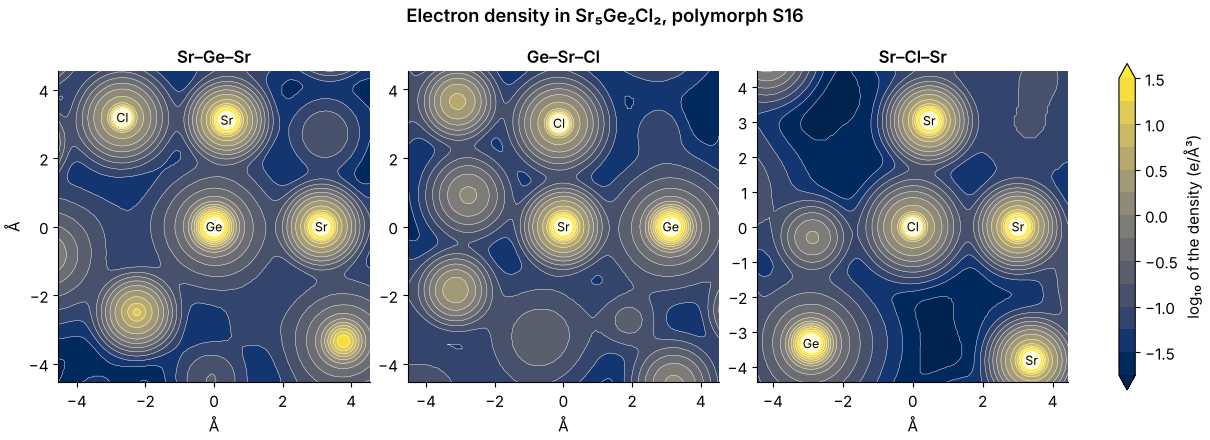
The density of all electrons in planes through Sr–Ge–Sr, Ge–Sr–Cl and Sr–Cl–Sr, with contours a quarter of a decade apart. Atoms within 0.35 Å of a plane are labelled.

The electron localisation function, ELF, is near 1 where electrons pair, 0.5 in a uniform gas, and near 0 between closed shells. It was found from the smooth valence orbitals on a grid of 48×80×80 points, so it is only qualitative near a nucleus, and means nothing inside the cores. These are its values along the same lines.

| Share | Sr–Ge | Sr–Cl | Sr–Sr |
| --- | --- | --- | --- |
| 0.25 | 0.86 | 0.88 | 0.73 |
| 0.30 | 0.71 | 0.83 | 0.31 |
| 0.35 | 0.36 | 0.61 | 0.07 |
| 0.40 | 0.14 | 0.22 | 0.05 |
| 0.45 | 0.13 | 0.06 | 0.08 |
| 0.50 | 0.31 | 0.08 | 0.10 |
| 0.55 | 0.55 | 0.31 | 0.08 |
| 0.60 | 0.66 | 0.66 | 0.05 |
| 0.65 | 0.59 | 0.81 | 0.07 |
| 0.70 | 0.44 | 0.86 | 0.31 |
| 0.75 | 0.35 | 0.88 | 0.73 |

| Pair | Mean ELF where the density is least |
| --- | --- |
| Sr–Ge | 0.15 |
| Sr–Cl | 0.05 |
| Sr–Sr | 0.06 |

Its maxima above 0.6 that lie over 0.45 Å from every nucleus mark bonding pairs, lone pairs, or the closed outer shell of an anion or a cation. One this close to a heavy atom can lie inside its core. In a void with almost no density the function is unreliable. Those over 0.5 Å beyond the nearest atom's covalent radius aren't listed. This is the highest beside each site.

| Nearest site | ELF | Fractional position | Distance (Å) | Next nearest | Its distance (Å) |
| --- | --- | --- | --- | --- | --- |
| Sr2 | 0.89 | 0.021 0.775 0.388 | 0.69 | Ge1 | 2.85 |
| Sr3 | 0.89 | 0.896 0.975 0.862 | 0.68 | Ge2 | 2.82 |
| Sr1 | 0.89 | 0.354 0.862 0.638 | 0.71 | Cl2 | 2.85 |
| Sr6 | 0.89 | 0.688 0.175 0.662 | 0.71 | Cl1 | 2.73 |
| Sr5 | 0.89 | 0.417 0.550 0.588 | 0.71 | Cl2 | 2.56 |
| Sr4 | 0.89 | 0.083 0.112 0.075 | 0.68 | Cl2 | 2.51 |
| Cl1 | 0.88 | 0.458 0.025 0.538 | 0.80 | Sr1 | 2.40 |
| Cl2 | 0.88 | 0.688 0.712 0.712 | 0.75 | Sr1 | 2.32 |
| Ge2 | 0.78 | 0.188 0.925 0.775 | 1.68 | Sr3 | 2.38 |
| Ge1 | 0.78 | 0.250 0.938 0.300 | 1.69 | Sr1 | 2.54 |

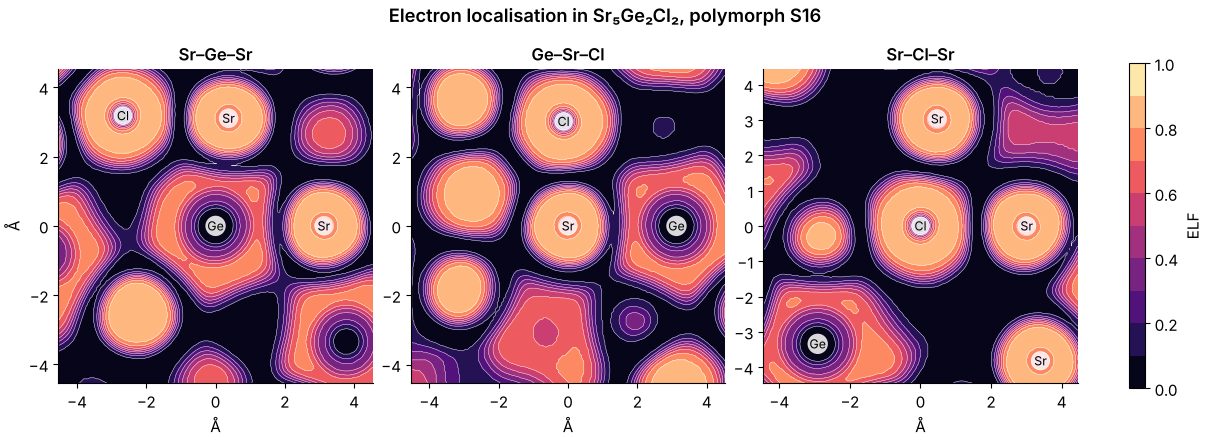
The electron localisation function of the valence electrons in planes through Sr–Ge–Sr, Ge–Sr–Cl and Sr–Cl–Sr. Atoms within 0.35 Å of a plane are labelled, and values inside their cores mean nothing. Any specks or ragged edges where the density is low are numerical noise.

VASP averages an electron's electrostatic energy in the smooth density over a small sphere round each nucleus. Between atoms of one element, a lower energy tends to bind the core electrons more tightly. It isn't a core level, which also feels exchange and correlation, and the true shape of the atom's own shells inside its sphere. So calculated core levels can split by more or less. These are VASP's values in eV, with the atoms in order of atomic number.

```
 average (electrostatic) potential at core
       1-151.9776       2-152.0183       3-151.9776       4-152.0183       5-151.9776
       6-152.0182       7-151.9776       8-152.0182       9 -33.6129      10 -33.5970
      11 -33.6129      12 -33.5970      13 -33.6129      14 -33.5969      15 -33.6129
      16 -33.5969      17 -63.0121      18 -63.0121      19 -62.6374      20 -62.5591
      21 -62.6374      22 -62.5591      23 -62.4536      24 -62.2407      25 -62.3170
      26 -62.3170      27 -63.0121      28 -63.0121      29 -62.6374      30 -62.5591
      31 -62.6374      32 -62.5591      33 -62.2407      34 -62.4535      35 -62.3170
      36 -62.3170
```

| Site | Energy at the core (eV) | Below the element's mean (eV) | Madelung potential of the Bader charges (V) | Of the nominal charges (V) |
| --- | --- | --- | --- | --- |
| Sr1 | -63.012 | +0.44 | -10.74 | -14.59 |
| Sr2 | -62.637 | +0.06 | -10.13 | -15.28 |
| Sr3 | -62.559 | -0.02 | -10.16 | -15.51 |
| Sr4 | -62.454 | -0.12 | -10.44 | -16.47 |
| Sr5 | -62.241 | -0.33 | -10.90 | -17.18 |
| Sr6 | -62.317 | -0.26 | -10.48 | -16.66 |
| Ge1 | -33.613 | +0.01 | +16.96 | +27.09 |
| Ge2 | -33.597 | -0.01 | +16.92 | +27.04 |
| Cl1 | -151.978 | -0.02 | +8.73 | +11.80 |
| Cl2 | -152.018 | +0.02 | +8.86 | +11.90 |

The Madelung potentials are Ewald sums over point charges at the other nuclei. A higher one binds electrons more tightly, but it leaves out the atom's own charge and the shapes of its neighbours, so it need not follow small shifts. Their energy, E = ½ Σ qV, is -9.31 eV per atom with the Bader charges and -22.11 with the nominal ones.

## Thermal expansion and heat capacity of polymorph S16

The phonons here are calculated in the learned interatomic potential that was used for the structure search.

A harmonic crystal doesn't expand. A real one does because its frequencies change with strain, so that straining it can lower the phonons' free energy at the cost of some elastic energy. Two routes are taken. The first expands to first order about the static structure, which gives every direction. The second finds the least of the free energy over several volumes, which also gives the bulk modulus against temperature, but it keeps the static shape of the cell at each volume. Neither includes the change of frequency that the phonons' own amplitudes bring.

### Polymorph S16

The structure (Iba2, 36 atoms) was taken from DFT and relaxed again in the learned potential, since phonons need a structure at rest in the forces that are used. Its volume went from 30.803 to 30.658 Å³ per atom, a change of −0.5%, and the furthest that an atom moved within the cell was 0.084 Å. The conventional cell is then a = 7.437, b = 18.061 and c = 16.435 Å, with α = 90.0°, β = 90.0° and γ = 90.0°.

The force constants come from moving each of the 36 atoms of the primitive cell by ±0.02 Å along three axes, in a supercell of 1440 atoms whose shortest repeat is 37.2 Å. On a mesh of 12×6×6 wave vectors, which avoids Γ, the frequencies reach 6.21 THz and average 3.36 THz. The lowest is 0.20 THz, so none is imaginary.

The mesh's modes are spread as follows, per atom of the crystal. Each mode is divided among the elements by their shares of its kinetic energy.

| Frequency (THz) | All | Cl | Ge | Sr |
| --- | --- | --- | --- | --- |
| 0.00 to 0.21 | 0.0003 | 0.0000 | 0.0001 | 0.0002 |
| 0.21 to 0.41 | 0.0017 | 0.0002 | 0.0004 | 0.0011 |
| 0.41 to 0.62 | 0.0055 | 0.0006 | 0.0012 | 0.0037 |
| 0.62 to 0.83 | 0.0123 | 0.0017 | 0.0024 | 0.0083 |
| 0.83 to 1.04 | 0.0400 | 0.0035 | 0.0072 | 0.0293 |
| 1.04 to 1.24 | 0.0773 | 0.0077 | 0.0098 | 0.0598 |
| 1.24 to 1.45 | 0.0719 | 0.0127 | 0.0066 | 0.0526 |
| 1.45 to 1.66 | 0.0883 | 0.0178 | 0.0075 | 0.0630 |
| 1.66 to 1.86 | 0.1046 | 0.0174 | 0.0091 | 0.0780 |
| 1.86 to 2.07 | 0.1337 | 0.0240 | 0.0128 | 0.0970 |
| 2.07 to 2.28 | 0.1488 | 0.0316 | 0.0141 | 0.1031 |
| 2.28 to 2.49 | 0.1417 | 0.0261 | 0.0191 | 0.0966 |
| 2.49 to 2.69 | 0.1519 | 0.0254 | 0.0224 | 0.1040 |
| 2.69 to 2.90 | 0.1581 | 0.0189 | 0.0290 | 0.1101 |
| 2.90 to 3.11 | 0.1658 | 0.0190 | 0.0394 | 0.1074 |
| 3.11 to 3.31 | 0.1668 | 0.0293 | 0.0411 | 0.0965 |
| 3.31 to 3.52 | 0.1444 | 0.0198 | 0.0437 | 0.0809 |
| 3.52 to 3.73 | 0.1669 | 0.0197 | 0.0582 | 0.0890 |
| 3.73 to 3.94 | 0.1892 | 0.0502 | 0.0548 | 0.0842 |
| 3.94 to 4.14 | 0.1336 | 0.0252 | 0.0418 | 0.0666 |
| 4.14 to 4.35 | 0.1232 | 0.0187 | 0.0478 | 0.0567 |
| 4.35 to 4.56 | 0.1354 | 0.0308 | 0.0517 | 0.0530 |
| 4.56 to 4.76 | 0.1655 | 0.0348 | 0.0627 | 0.0681 |
| 4.76 to 4.97 | 0.1318 | 0.0432 | 0.0353 | 0.0533 |
| 4.97 to 5.18 | 0.1232 | 0.0540 | 0.0207 | 0.0484 |
| 5.18 to 5.39 | 0.0818 | 0.0324 | 0.0177 | 0.0317 |
| 5.39 to 5.59 | 0.0237 | 0.0114 | 0.0057 | 0.0066 |
| 5.59 to 5.80 | 0.0797 | 0.0663 | 0.0027 | 0.0108 |
| 5.80 to 6.01 | 0.0283 | 0.0211 | 0.0015 | 0.0056 |
| 6.01 to 6.21 | 0.0046 | 0.0030 | 0.0003 | 0.0013 |

#### Heat capacity and entropy

With x = hν/kT, a mode adds k·x²eˣ/(eˣ − 1)² to the heat capacity, k[x/(eˣ − 1) − ln(1 − e⁻ˣ)] to the entropy, and hν/2 + kT ln(1 − e⁻ˣ) to the free energy. These are averaged over the mesh, and given per atom. The mean square frequency is 12.90 THz², which corresponds to a Debye temperature of (h/k)·√(5⟨ν²⟩/3) = 223 K.

| T (K) | Free energy (meV) | Energy (meV) | Entropy (k) | Cv (k) | Cv (J/(g K)) |
| --- | --- | --- | --- | --- | --- |
| 0 | 20.87 | 20.87 | 0.0000 | 0.0000 | 0.0000 |
| 30 | 20.67 | 21.40 | 0.2843 | 0.6617 | 0.0757 |
| 40 | 20.32 | 22.15 | 0.5304 | 1.0649 | 0.1218 |
| 50 | 19.74 | 23.22 | 0.8077 | 1.4240 | 0.1629 |
| 75 | 17.23 | 27.03 | 1.5155 | 2.0483 | 0.2343 |
| 100 | 13.26 | 31.85 | 2.1563 | 2.3894 | 0.2733 |
| 125 | 8.00 | 37.22 | 2.7121 | 2.5823 | 0.2953 |
| 150 | 1.63 | 42.92 | 3.1941 | 2.6987 | 0.3087 |
| 200 | −13.91 | 54.85 | 3.9899 | 2.8237 | 0.3230 |
| 250 | −32.53 | 67.16 | 4.6273 | 2.8851 | 0.3300 |
| 300 | −53.64 | 79.67 | 5.1566 | 2.9194 | 0.3339 |
| 350 | −76.85 | 92.30 | 5.6084 | 2.9404 | 0.3363 |
| 400 | −101.88 | 105.00 | 6.0019 | 2.9542 | 0.3379 |
| 450 | −128.51 | 117.75 | 6.3505 | 2.9637 | 0.3390 |
| 500 | −156.55 | 130.54 | 6.6631 | 2.9705 | 0.3398 |
| 600 | −216.38 | 156.18 | 7.2056 | 2.9795 | 0.3408 |
| 700 | −280.50 | 181.88 | 7.6653 | 2.9849 | 0.3414 |
| 800 | −348.31 | 207.62 | 8.0641 | 2.9884 | 0.3418 |
| 900 | −419.35 | 233.38 | 8.4163 | 2.9909 | 0.3421 |
| 1000 | −493.26 | 259.16 | 8.7315 | 2.9926 | 0.3423 |

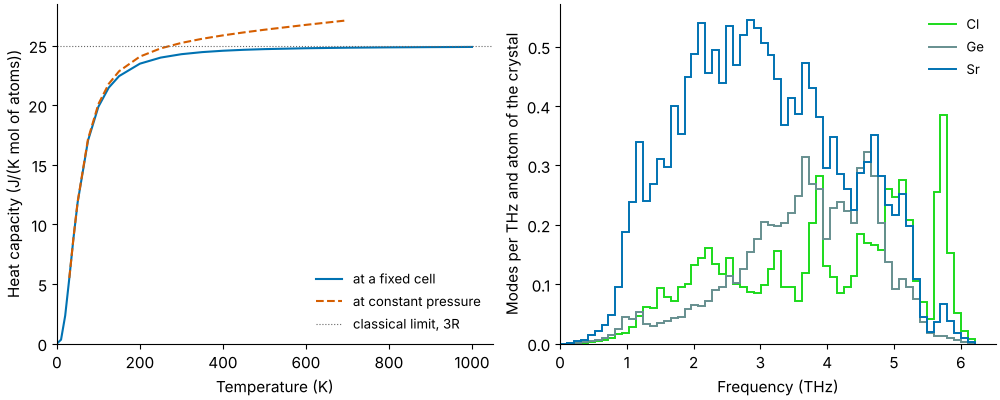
The lattice's heat capacity in S16 (left), and the density of the phonons from which it comes, divided among the elements by their shares of each mode's kinetic energy (right). The curve at constant pressure ends before the strain from warming passes 1.7% in the mean or 3% in one direction.

#### Stiffness

The cell was strained by ±0.6% in each of the six Voigt directions, with shears as engineering strains, and its atoms were relaxed each time. x, y and z are the Cartesian axes in which the conventional cell's unit vectors are a = (1.000, 0.000, 0.000), b = (0.000, 1.000, 0.000), c = (0.000, 0.000, 1.000). Stresses are in GPa, and positive in tension.

| Strain | xx | yy | zz | yz | xz | xy | Energy (meV/atom) | Largest shift (Å) |
| --- | --- | --- | --- | --- | --- | --- | --- | --- |
| +xx | 0.239 | 0.087 | 0.148 | 0.000 | 0.000 | 0.000 | 0.139 | 0.015 |
| −xx | −0.250 | −0.090 | −0.150 | 0.000 | 0.000 | 0.000 | 0.143 | 0.014 |
| +yy | 0.085 | 0.483 | 0.123 | 0.000 | 0.000 | 0.000 | 0.280 | 0.016 |
| −yy | −0.092 | −0.507 | −0.128 | 0.000 | 0.000 | 0.000 | 0.290 | 0.018 |
| +zz | 0.144 | 0.124 | 0.414 | 0.000 | 0.000 | 0.000 | 0.240 | 0.019 |
| −zz | −0.154 | −0.126 | −0.428 | 0.000 | 0.000 | 0.000 | 0.245 | 0.016 |
| +yz | −0.001 | −0.002 | −0.001 | 0.174 | 0.000 | 0.000 | 0.100 | 0.005 |
| −yz | −0.001 | −0.002 | −0.001 | −0.174 | 0.000 | 0.000 | 0.100 | 0.005 |
| +xz | −0.002 | −0.001 | −0.001 | 0.000 | 0.069 | 0.000 | 0.041 | 0.029 |
| −xz | −0.002 | −0.001 | −0.001 | 0.000 | −0.069 | 0.000 | 0.041 | 0.030 |
| +xy | −0.001 | −0.002 | 0.000 | 0.000 | 0.000 | 0.144 | 0.084 | 0.004 |
| −xy | −0.001 | −0.002 | 0.000 | 0.000 | 0.000 | −0.144 | 0.083 | 0.004 |

Each column of the stiffness is the difference between two such stresses over 0.012. So C₁₁ = (0.239 − (−0.250))/0.012 = 40.8 GPa. Making the matrix symmetric and giving it the relaxed structure's symmetry changes no entry by more than 0.1 GPa.

| C (GPa) | xx | yy | zz | yz | xz | xy |
| --- | --- | --- | --- | --- | --- | --- |
| xx | 40.8 | 14.7 | 24.8 | 0.0 | 0.0 | 0.0 |
| yy | 14.7 | 82.5 | 20.9 | 0.0 | 0.0 | 0.0 |
| zz | 24.8 | 20.9 | 70.1 | 0.0 | 0.0 | 0.0 |
| yz | 0.0 | 0.0 | 0.0 | 29.0 | 0.0 | 0.0 |
| xz | 0.0 | 0.0 | 0.0 | 0.0 | 11.6 | 0.0 |
| xy | 0.0 | 0.0 | 0.0 | 0.0 | 0.0 | 24.0 |

Its least eigenvalue is 11.6 GPa, so it resists every strain. Its inverse is the compliance S, and one over the sum of S's upper left nine entries is the static bulk modulus under even pressure, 31.8 GPa.

#### Grüneisen parameters

The force constants were calculated again in each of the twelve strained cells. A mode with eigenvector e and angular frequency ω then has γᵢ = −⟨e|∂D/∂εᵢ|e⟩/(2ω²) = −∂ln ω/∂εᵢ, where D is the dynamical matrix, and its volume parameter is the mean of γ along x, y and z. The optical modes at Γ are these. Each tensor is given the relaxed structure's symmetry, since a supercell can have less. Modes within 0.005 THz share their mean. No separate long-range electric term is added to the phonons, so the splitting of longitudinal from transverse optical modes is missing at Γ and rough near it.

| Mode | THz | Mostly | γ xx | γ yy | γ zz | γ volume |
| --- | --- | --- | --- | --- | --- | --- |
| 4 | 1.09 | Sr 86% | 8.35 | −0.61 | 7.99 | 5.24 |
| 5 | 1.19 | Sr 90% | 8.37 | 1.15 | 3.30 | 4.27 |
| 6 | 1.24 | Sr 92% | 3.35 | 1.52 | 6.37 | 3.75 |
| 7 | 1.29 | Cl 62% | 8.78 | 1.62 | 5.17 | 5.19 |
| 8 | 1.32 | Cl 74% | 8.96 | 4.92 | 1.02 | 4.97 |
| 9 | 1.51 | Sr 93% | 5.43 | 0.88 | 2.62 | 2.97 |
| 10 | 1.60 | Sr 57% | 1.84 | 1.37 | 1.42 | 1.54 |
| 11 | 1.71 | Sr 85% | 2.93 | 2.30 | 2.56 | 2.60 |
| 12 | 1.75 | Sr 75% | 2.59 | 6.76 | 1.03 | 3.46 |
| 13 | 1.75 | Sr 87% | 2.22 | 1.33 | 2.92 | 2.16 |
| 14 | 1.78 | Sr 83% | 2.06 | 4.01 | 2.26 | 2.78 |
| 15 | 1.84 | Sr 82% | 3.99 | 2.48 | 1.41 | 2.63 |
| 16 | 1.97 | Sr 90% | 1.52 | 2.49 | 2.23 | 2.08 |
| 17 | 1.98 | Sr 76% | 2.85 | 1.92 | 2.43 | 2.40 |
| 18 | 1.98 | Sr 76% | 1.61 | 1.26 | 4.93 | 2.60 |
| 19 | 1.99 | Sr 68% | 1.24 | 2.92 | 1.69 | 1.95 |
| 20 | 2.11 | Sr 72% | 1.29 | 1.16 | 5.21 | 2.56 |
| 21 | 2.12 | Sr 86% | 1.20 | 1.64 | 2.33 | 1.72 |
| 22 | 2.14 | Sr 89% | 1.40 | 2.75 | 2.74 | 2.29 |
| 23 | 2.22 | Sr 79% | 0.61 | 1.46 | 3.09 | 1.72 |
| 24 | 2.30 | Sr 61% | 2.01 | 1.80 | 4.34 | 2.71 |
| 25 | 2.32 | Sr 91% | 1.23 | 1.90 | 3.13 | 2.08 |
| 26 | 2.34 | Sr 63% | 2.97 | 4.30 | 1.67 | 2.98 |
| 27 | 2.38 | Sr 79% | 1.44 | −0.31 | 1.69 | 0.94 |
| 28 | 2.39 | Sr 58% | 1.51 | 0.30 | 3.44 | 1.75 |
| 29 | 2.40 | Sr 61% | 1.93 | 0.27 | 2.57 | 1.59 |
| 30 | 2.48 | Sr 71% | 1.06 | 1.37 | 2.56 | 1.66 |
| 31 | 2.52 | Sr 43% | 2.60 | 3.15 | 1.34 | 2.37 |
| 32 | 2.52 | Sr 67% | 1.44 | 1.39 | 1.90 | 1.58 |
| 33 | 2.57 | Sr 78% | 1.94 | 2.32 | 1.99 | 2.08 |
| 34 | 2.63 | Sr 45% | 1.74 | 1.98 | 0.90 | 1.54 |
| 35 | 2.69 | Sr 64% | 1.32 | 1.03 | 2.05 | 1.47 |
| 36 | 2.74 | Sr 74% | 0.62 | 2.03 | 0.83 | 1.16 |
| 37 | 2.75 | Sr 78% | 0.94 | 1.72 | 0.57 | 1.08 |
| 38 | 2.77 | Sr 79% | 1.05 | 2.31 | 0.99 | 1.45 |
| 39 | 2.80 | Sr 81% | 2.14 | 1.23 | 2.18 | 1.85 |
| 40 | 2.80 | Sr 48% | 2.14 | 1.23 | 2.18 | 1.85 |
| 41 | 2.82 | Sr 79% | 1.09 | 1.18 | 1.69 | 1.32 |
| 42 | 2.85 | Ge 52% | 1.28 | 1.40 | 1.76 | 1.48 |
| 43 | 2.91 | Sr 73% | 1.15 | 1.58 | 1.68 | 1.47 |
| 44 | 2.95 | Sr 62% | 0.44 | 1.57 | 1.91 | 1.31 |
| 45 | 2.97 | Sr 78% | 0.99 | 0.77 | 0.60 | 0.79 |
| 46 | 3.02 | Ge 46% | 1.23 | 1.87 | 2.05 | 1.72 |
| 47 | 3.11 | Sr 44% | 1.32 | 1.96 | 1.55 | 1.61 |
| 48 | 3.17 | Sr 64% | 0.66 | 1.07 | 0.95 | 0.89 |
| 49 | 3.18 | Sr 72% | 0.83 | 1.42 | 0.77 | 1.01 |
| 50 | 3.24 | Sr 67% | 0.96 | 2.28 | 0.93 | 1.39 |
| 51 | 3.27 | Sr 76% | 1.08 | 1.49 | 1.62 | 1.40 |
| 52 | 3.28 | Sr 52% | 1.38 | 1.84 | 1.19 | 1.47 |
| 53 | 3.34 | Sr 59% | 1.79 | 2.43 | 1.58 | 1.93 |
| 54 | 3.36 | Sr 76% | 0.92 | 1.25 | 1.23 | 1.13 |
| 55 | 3.39 | Sr 65% | 0.87 | 1.67 | 1.72 | 1.42 |
| 56 | 3.40 | Sr 79% | 0.75 | 2.18 | 1.86 | 1.60 |
| 57 | 3.43 | Cl 47% | 1.50 | 1.11 | 1.83 | 1.48 |
| 58 | 3.44 | Sr 58% | 1.02 | 2.06 | 1.12 | 1.40 |
| 59 | 3.51 | Sr 60% | 1.20 | 1.97 | 1.43 | 1.53 |
| 60 | 3.56 | Sr 59% | 1.17 | 1.76 | 1.49 | 1.47 |
| 61 | 3.56 | Sr 64% | 1.17 | 1.76 | 1.49 | 1.47 |
| 62 | 3.66 | Sr 54% | 0.78 | 1.08 | 1.04 | 0.97 |
| 63 | 3.68 | Ge 46% | 1.23 | 1.46 | 2.01 | 1.57 |
| 64 | 3.70 | Sr 46% | 1.35 | 1.90 | 1.80 | 1.68 |
| 65 | 3.70 | Sr 64% | 1.35 | 1.90 | 1.80 | 1.68 |
| 66 | 3.72 | Ge 59% | 1.39 | 2.23 | 2.04 | 1.89 |
| 67 | 3.76 | Sr 52% | 1.34 | 1.78 | 2.15 | 1.76 |
| 68 | 3.77 | Ge 53% | 0.79 | 2.28 | 1.73 | 1.60 |
| 69 | 3.80 | Sr 53% | 0.59 | 1.94 | 0.95 | 1.16 |
| 70 | 3.81 | Sr 48% | 0.94 | 0.99 | 1.03 | 0.99 |
| 71 | 3.87 | Cl 51% | 1.30 | 1.82 | 2.78 | 1.97 |
| 72 | 3.91 | Cl 63% | 1.38 | 1.96 | 3.15 | 2.16 |
| 73 | 3.91 | Cl 54% | 1.38 | 1.96 | 3.15 | 2.16 |
| 74 | 3.95 | Ge 55% | 1.34 | 1.41 | 2.73 | 1.82 |
| 75 | 4.11 | Sr 44% | 1.06 | 1.47 | 1.81 | 1.45 |
| 76 | 4.14 | Ge 55% | 1.21 | 1.53 | 1.70 | 1.48 |
| 77 | 4.16 | Sr 68% | 1.27 | 1.22 | 1.12 | 1.20 |
| 78 | 4.17 | Ge 50% | 1.27 | 2.43 | 1.92 | 1.87 |
| 79 | 4.19 | Sr 81% | 0.92 | 1.36 | 1.45 | 1.24 |
| 80 | 4.26 | Ge 67% | 1.27 | 0.94 | 2.73 | 1.64 |
| 81 | 4.35 | Ge 56% | 1.07 | 1.74 | 2.28 | 1.70 |
| 82 | 4.42 | Sr 61% | 1.35 | 1.51 | 1.28 | 1.38 |
| 83 | 4.42 | Ge 40% | 1.35 | 1.51 | 1.28 | 1.38 |
| 84 | 4.42 | Sr 58% | 1.35 | 1.51 | 1.28 | 1.38 |
| 85 | 4.52 | Ge 66% | 0.89 | 1.96 | 1.84 | 1.56 |
| 86 | 4.55 | Cl 40% | 1.37 | 1.69 | 2.74 | 1.93 |
| 87 | 4.56 | Sr 47% | 0.87 | 2.12 | 1.93 | 1.64 |
| 88 | 4.62 | Ge 35% | 1.38 | 2.26 | 2.17 | 1.94 |
| 89 | 4.68 | Sr 47% | 1.23 | 1.79 | 2.56 | 1.86 |
| 90 | 4.72 | Sr 39% | 1.13 | 2.12 | 2.06 | 1.77 |
| 91 | 4.73 | Sr 56% | 1.13 | 2.12 | 2.06 | 1.77 |
| 92 | 4.79 | Sr 46% | 1.36 | 2.30 | 1.67 | 1.78 |
| 93 | 4.82 | Ge 39% | 1.05 | 1.42 | 2.12 | 1.53 |
| 94 | 4.89 | Sr 62% | 1.65 | 1.32 | 1.51 | 1.49 |
| 95 | 4.94 | Sr 42% | 1.02 | 2.34 | 2.19 | 1.85 |
| 96 | 4.97 | Cl 45% | 1.38 | 2.03 | 2.27 | 1.89 |
| 97 | 5.01 | Cl 68% | 1.26 | 2.32 | 2.58 | 2.06 |
| 98 | 5.03 | Cl 59% | 1.20 | 2.06 | 2.25 | 1.84 |
| 99 | 5.19 | Cl 47% | 1.26 | 1.97 | 2.26 | 1.83 |
| 100 | 5.19 | Cl 60% | 1.26 | 1.97 | 2.26 | 1.83 |
| 101 | 5.23 | Sr 70% | 1.19 | 2.15 | 1.05 | 1.46 |
| 102 | 5.29 | Sr 39% | 0.88 | 1.92 | 1.20 | 1.34 |
| 103 | 5.33 | Sr 44% | 0.88 | 2.08 | 1.07 | 1.34 |
| 104 | 5.46 | Cl 40% | 1.25 | 1.40 | 1.96 | 1.54 |
| 105 | 5.70 | Cl 92% | 0.66 | 2.61 | 2.17 | 1.82 |
| 106 | 5.71 | Cl 81% | 0.85 | 2.12 | 2.12 | 1.70 |
| 107 | 5.78 | Cl 78% | 0.77 | 2.60 | 2.09 | 1.82 |
| 108 | 5.91 | Cl 75% | 0.92 | 1.83 | 2.26 | 1.67 |

Over the whole mesh, with the branches numbered by frequency at each wave vector:

| Branch | Range (THz) | Mean γ | Its standard deviation | Heat capacity at 300 K (k) | Mostly |
| --- | --- | --- | --- | --- | --- |
| 1 | 0.20 to 1.00 | 1.91 | 0.59 | 0.999 | Sr 71% |
| 2 | 0.21 to 1.09 | 2.04 | 0.65 | 0.998 | Sr 74% |
| 3 | 0.37 to 1.16 | 2.52 | 0.52 | 0.998 | Sr 74% |
| 4 | 1.06 to 1.20 | 3.02 | 0.65 | 0.997 | Sr 78% |
| 5 | 1.12 to 1.32 | 3.16 | 0.52 | 0.997 | Sr 78% |
| 6 | 1.17 to 1.42 | 2.99 | 0.64 | 0.996 | Sr 74% |
| 7 | 1.23 to 1.47 | 3.09 | 0.62 | 0.996 | Sr 71% |
| 8 | 1.30 to 1.54 | 2.98 | 0.43 | 0.996 | Sr 75% |
| 9 | 1.42 to 1.59 | 3.04 | 0.59 | 0.995 | Sr 71% |
| 10 | 1.47 to 1.64 | 2.96 | 0.54 | 0.995 | Sr 69% |
| 11 | 1.51 to 1.71 | 2.81 | 0.40 | 0.994 | Sr 73% |
| 12 | 1.58 to 1.77 | 2.68 | 0.32 | 0.994 | Sr 78% |
| 13 | 1.66 to 1.86 | 2.72 | 0.35 | 0.993 | Sr 73% |
| 14 | 1.67 to 1.89 | 2.61 | 0.33 | 0.993 | Sr 74% |
| 15 | 1.73 to 1.92 | 2.59 | 0.30 | 0.993 | Sr 73% |
| 16 | 1.86 to 1.97 | 2.53 | 0.24 | 0.992 | Sr 74% |
| 17 | 1.87 to 2.02 | 2.46 | 0.29 | 0.992 | Sr 72% |
| 18 | 1.95 to 2.04 | 2.42 | 0.29 | 0.991 | Sr 70% |
| 19 | 1.98 to 2.10 | 2.28 | 0.30 | 0.991 | Sr 72% |
| 20 | 2.01 to 2.13 | 2.25 | 0.33 | 0.991 | Sr 73% |
| 21 | 2.08 to 2.17 | 2.49 | 0.38 | 0.990 | Sr 71% |
| 22 | 2.11 to 2.21 | 2.38 | 0.41 | 0.990 | Sr 73% |
| 23 | 2.15 to 2.26 | 2.32 | 0.37 | 0.990 | Sr 69% |
| 24 | 2.17 to 2.30 | 2.38 | 0.29 | 0.989 | Sr 63% |
| 25 | 2.23 to 2.33 | 2.15 | 0.28 | 0.989 | Sr 67% |
| 26 | 2.26 to 2.36 | 2.00 | 0.27 | 0.989 | Sr 71% |
| 27 | 2.31 to 2.40 | 1.97 | 0.32 | 0.988 | Sr 67% |
| 28 | 2.33 to 2.46 | 1.86 | 0.25 | 0.988 | Sr 67% |
| 29 | 2.37 to 2.49 | 1.78 | 0.25 | 0.987 | Sr 67% |
| 30 | 2.42 to 2.52 | 1.71 | 0.18 | 0.987 | Sr 69% |
| 31 | 2.46 to 2.57 | 1.81 | 0.22 | 0.987 | Sr 66% |
| 32 | 2.51 to 2.59 | 1.84 | 0.23 | 0.986 | Sr 68% |
| 33 | 2.54 to 2.63 | 1.83 | 0.30 | 0.986 | Sr 68% |
| 34 | 2.58 to 2.67 | 1.67 | 0.24 | 0.985 | Sr 69% |
| 35 | 2.63 to 2.72 | 1.57 | 0.18 | 0.985 | Sr 70% |
| 36 | 2.66 to 2.75 | 1.56 | 0.14 | 0.985 | Sr 71% |
| 37 | 2.70 to 2.79 | 1.44 | 0.13 | 0.984 | Sr 70% |
| 38 | 2.74 to 2.81 | 1.38 | 0.13 | 0.984 | Sr 69% |
| 39 | 2.78 to 2.85 | 1.41 | 0.12 | 0.983 | Sr 70% |
| 40 | 2.81 to 2.90 | 1.34 | 0.14 | 0.983 | Sr 70% |
| 41 | 2.82 to 2.97 | 1.31 | 0.13 | 0.982 | Sr 67% |
| 42 | 2.86 to 3.00 | 1.40 | 0.19 | 0.982 | Sr 66% |
| 43 | 2.90 to 3.02 | 1.34 | 0.15 | 0.981 | Sr 68% |
| 44 | 2.92 to 3.03 | 1.38 | 0.17 | 0.981 | Sr 67% |
| 45 | 2.96 to 3.09 | 1.38 | 0.19 | 0.981 | Sr 64% |
| 46 | 3.00 to 3.11 | 1.42 | 0.14 | 0.980 | Sr 62% |
| 47 | 3.04 to 3.15 | 1.36 | 0.15 | 0.980 | Sr 62% |
| 48 | 3.07 to 3.18 | 1.32 | 0.16 | 0.979 | Sr 61% |
| 49 | 3.08 to 3.24 | 1.37 | 0.14 | 0.979 | Sr 60% |
| 50 | 3.13 to 3.28 | 1.39 | 0.14 | 0.978 | Sr 58% |
| 51 | 3.18 to 3.29 | 1.40 | 0.16 | 0.978 | Sr 57% |
| 52 | 3.22 to 3.31 | 1.41 | 0.16 | 0.978 | Sr 55% |
| 53 | 3.25 to 3.37 | 1.43 | 0.14 | 0.977 | Sr 55% |
| 54 | 3.27 to 3.42 | 1.41 | 0.14 | 0.977 | Sr 55% |
| 55 | 3.31 to 3.46 | 1.30 | 0.13 | 0.976 | Sr 58% |
| 56 | 3.34 to 3.47 | 1.36 | 0.17 | 0.975 | Sr 58% |
| 57 | 3.35 to 3.54 | 1.44 | 0.15 | 0.975 | Sr 55% |
| 58 | 3.37 to 3.56 | 1.44 | 0.12 | 0.974 | Sr 55% |
| 59 | 3.41 to 3.61 | 1.38 | 0.14 | 0.974 | Sr 56% |
| 60 | 3.43 to 3.64 | 1.39 | 0.14 | 0.973 | Sr 56% |
| 61 | 3.52 to 3.72 | 1.44 | 0.11 | 0.972 | Sr 55% |
| 62 | 3.61 to 3.73 | 1.42 | 0.11 | 0.972 | Sr 54% |
| 63 | 3.63 to 3.76 | 1.48 | 0.16 | 0.972 | Sr 54% |
| 64 | 3.63 to 3.78 | 1.53 | 0.16 | 0.971 | Sr 52% |
| 65 | 3.68 to 3.82 | 1.57 | 0.12 | 0.971 | Sr 49% |
| 66 | 3.72 to 3.83 | 1.62 | 0.12 | 0.970 | Sr 47% |
| 67 | 3.74 to 3.85 | 1.66 | 0.14 | 0.970 | Sr 43% |
| 68 | 3.76 to 3.88 | 1.68 | 0.16 | 0.969 | Sr 43% |
| 69 | 3.79 to 3.92 | 1.61 | 0.19 | 0.969 | Sr 43% |
| 70 | 3.82 to 3.95 | 1.62 | 0.20 | 0.968 | Sr 44% |
| 71 | 3.86 to 4.01 | 1.65 | 0.19 | 0.968 | Sr 43% |
| 72 | 3.89 to 4.04 | 1.62 | 0.21 | 0.967 | Sr 46% |
| 73 | 3.91 to 4.08 | 1.61 | 0.19 | 0.967 | Sr 46% |
| 74 | 3.95 to 4.10 | 1.46 | 0.16 | 0.966 | Sr 52% |
| 75 | 4.03 to 4.14 | 1.47 | 0.12 | 0.965 | Sr 51% |
| 76 | 4.08 to 4.19 | 1.47 | 0.11 | 0.964 | Sr 49% |
| 77 | 4.11 to 4.25 | 1.50 | 0.11 | 0.963 | Sr 44% |
| 78 | 4.16 to 4.28 | 1.46 | 0.10 | 0.963 | Sr 48% |
| 79 | 4.18 to 4.32 | 1.48 | 0.11 | 0.962 | Sr 46% |
| 80 | 4.26 to 4.36 | 1.51 | 0.07 | 0.961 | Sr 45% |
| 81 | 4.33 to 4.45 | 1.60 | 0.11 | 0.960 | Sr 40% |
| 82 | 4.36 to 4.48 | 1.65 | 0.13 | 0.959 | Sr 41% |
| 83 | 4.42 to 4.53 | 1.65 | 0.13 | 0.958 | Sr 40% |
| 84 | 4.44 to 4.55 | 1.66 | 0.09 | 0.958 | Sr 41% |
| 85 | 4.49 to 4.61 | 1.71 | 0.08 | 0.957 | Ge 44% |
| 86 | 4.52 to 4.62 | 1.74 | 0.07 | 0.957 | Ge 40% |
| 87 | 4.57 to 4.65 | 1.73 | 0.07 | 0.956 | Ge 40% |
| 88 | 4.58 to 4.67 | 1.71 | 0.08 | 0.955 | Sr 39% |
| 89 | 4.65 to 4.74 | 1.65 | 0.09 | 0.954 | Sr 43% |
| 90 | 4.67 to 4.77 | 1.67 | 0.07 | 0.954 | Sr 45% |
| 91 | 4.71 to 4.82 | 1.67 | 0.07 | 0.953 | Sr 45% |
| 92 | 4.74 to 4.85 | 1.64 | 0.07 | 0.953 | Sr 46% |
| 93 | 4.77 to 4.89 | 1.69 | 0.11 | 0.952 | Sr 44% |
| 94 | 4.82 to 4.93 | 1.73 | 0.13 | 0.951 | Sr 38% |
| 95 | 4.85 to 4.97 | 1.83 | 0.13 | 0.950 | Cl 43% |
| 96 | 4.90 to 5.03 | 1.87 | 0.10 | 0.949 | Cl 48% |
| 97 | 4.96 to 5.07 | 1.77 | 0.11 | 0.948 | Sr 42% |
| 98 | 5.00 to 5.11 | 1.81 | 0.08 | 0.947 | Cl 47% |
| 99 | 5.06 to 5.19 | 1.74 | 0.12 | 0.946 | Cl 42% |
| 100 | 5.07 to 5.25 | 1.66 | 0.09 | 0.945 | Sr 42% |
| 101 | 5.14 to 5.28 | 1.65 | 0.09 | 0.944 | Cl 42% |
| 102 | 5.17 to 5.42 | 1.51 | 0.12 | 0.943 | Sr 38% |
| 103 | 5.20 to 5.53 | 1.63 | 0.10 | 0.941 | Cl 50% |
| 104 | 5.23 to 5.63 | 1.56 | 0.11 | 0.940 | Cl 43% |
| 105 | 5.62 to 5.72 | 1.81 | 0.03 | 0.934 | Cl 86% |
| 106 | 5.65 to 5.77 | 1.81 | 0.02 | 0.933 | Cl 84% |
| 107 | 5.74 to 6.01 | 1.73 | 0.08 | 0.931 | Cl 78% |
| 108 | 5.78 to 6.21 | 1.69 | 0.07 | 0.929 | Cl 75% |

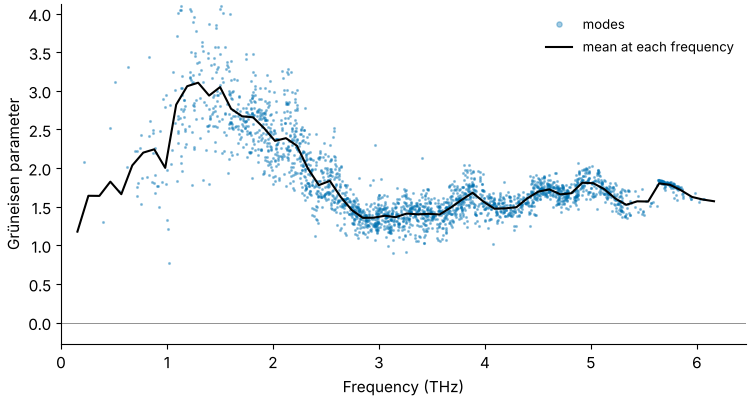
The volume Grüneisen parameters of 2,500 modes of S16 picked at random from the mesh, of which 12 lie outside the plot. A positive one softens as the crystal swells. Modes with a negative one hold 0.0% of the heat capacity at 300 K.

#### Expansion to first order

Warming at a fixed cell builds up a thermal pressure, positive in compression, whose slope with temperature is Σ c·γᵢ/V over the modes, where c is a mode's heat capacity. Letting the cell yield turns that into α = S·Σ c·γ/V. At 300 K, Cv = 2.9194 k per atom and V = 30.658 Å³ per atom, so Cv/V = 1.3147 MPa/K.

| Direction | γ, weighted by heat capacity | Thermal pressure's slope (MPa/K) | α (10⁻⁶/K) |
| --- | --- | --- | --- |
| xx | 1.683 | 2.212 | 36.81 |
| yy | 1.838 | 2.417 | 18.21 |
| zz | 1.936 | 2.546 | 17.86 |
| yz | 0.000 | 0.000 | 0.00 |
| xz | 0.000 | 0.000 | 0.00 |
| xy | 0.000 | 0.000 | 0.00 |

The first three add up to a volume coefficient of 72.9×10⁻⁶/K, and the shears are engineering strains. The tensor's principal values are 17.9, 18.2, 36.8×10⁻⁶/K. Zero-point motion alone swells the static cell by 0.54% in volume. The heat capacity at constant pressure adds T·V·α·C·α, which is 0.1138 k per atom at 300 K.

| T (K) | γ = αBV/Cv | α along a (10⁻⁶/K) | along b | along c | α volume | Volume over the static one (%) | Cp (J/(K mol of atoms)) |
| --- | --- | --- | --- | --- | --- | --- | --- |
| 30 | 2.341 | 16.47 | 3.66 | 1.80 | 21.93 | 0.564 | 5.510 |
| 40 | 2.123 | 21.62 | 6.08 | 4.29 | 31.99 | 0.591 | 8.878 |
| 50 | 2.002 | 25.32 | 8.31 | 6.70 | 40.34 | 0.628 | 11.888 |
| 75 | 1.870 | 30.67 | 12.33 | 11.19 | 54.19 | 0.748 | 17.160 |
| 100 | 1.821 | 33.22 | 14.60 | 13.75 | 61.57 | 0.893 | 20.090 |
| 125 | 1.798 | 34.57 | 15.90 | 15.23 | 65.70 | 1.053 | 21.789 |
| 150 | 1.785 | 35.36 | 16.69 | 16.13 | 68.18 | 1.220 | 22.851 |
| 200 | 1.773 | 36.19 | 17.55 | 17.11 | 70.84 | 1.569 | 24.073 |
| 250 | 1.767 | 36.59 | 17.97 | 17.59 | 72.15 | 1.927 | 24.761 |
| 300 | 1.764 | 36.81 | 18.21 | 17.86 | 72.87 | 2.289 | 25.220 |
| 350 | 1.762 | 36.95 | 18.35 | 18.02 | 73.32 | 2.655 | 25.566 |
| 400 | 1.761 | 37.03 | 18.45 | 18.13 | 73.61 | 3.022 | 25.851 |
| 450 | 1.760 | 37.09 | 18.51 | 18.20 | 73.81 | 3.391 | 26.099 |
| 500 | 1.759 | 37.14 | 18.56 | 18.26 | 73.96 | 3.760 | 26.324 |
| 600 | 1.759 | 37.19 | 18.62 | 18.33 | 74.15 | 4.501 | 26.734 |
| 700 | 1.758 | 37.23 | 18.66 | 18.37 | 74.26 | 5.243 | 27.114 |

Under 30 K the mesh is too coarse for the few modes that count. By 800 K the strain from warming has passed 1.7% in the mean or 3% in one direction, and a theory of first order gives no value.

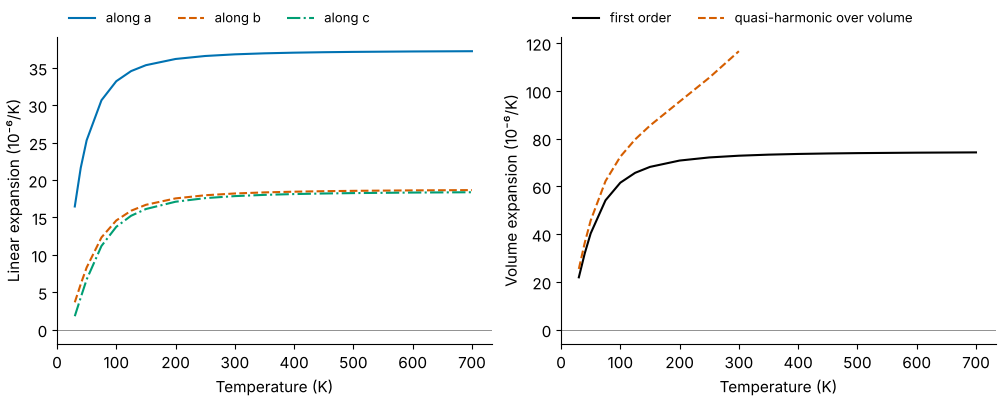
The coefficients of thermal expansion of S16, along the conventional cell's axes to first order (left) and of its volume (right). The first-order curves end before the strain from warming passes 1.7% in the mean or 3% in one direction. The quasi-harmonic curve ends where its least free energy leaves the volumes in the fit, or at 1,000 K.

#### The quasi-harmonic approximation over volume

At each of these volumes the cell's shape and the atoms were relaxed in the static potential, and the phonons were calculated again. Energies are in meV per atom, the static one being measured from the static minimum.

| Change (%) | Volume (Å³/atom) | Static energy | Static pressure (GPa) | Lowest mode (THz) | Mean (THz) | Phonons' free energy at 0 K | 300 K | 600 K | 900 K | In the fit |
| --- | --- | --- | --- | --- | --- | --- | --- | --- | --- | --- |
| −3.5 | 29.585 | 3.96 | 1.216 | 0.21 | 3.545 | 21.99 | −49.28 | −207.84 | −406.58 | yes |
| −2.0 | 30.045 | 1.26 | 0.672 | 0.20 | 3.469 | 21.52 | −51.03 | −211.27 | −411.72 | yes |
| −1.0 | 30.351 | 0.31 | 0.327 | 0.20 | 3.416 | 21.19 | −52.29 | −213.74 | −415.40 | yes |
| 0.0 | 30.658 | 0.00 | 0.000 | 0.20 | 3.364 | 20.87 | −53.64 | −216.38 | −419.35 | yes |
| 1.0 | 30.965 | 0.30 | −0.309 | 0.19 | 3.309 | 20.53 | −55.11 | −219.28 | −423.70 | yes |
| 2.0 | 31.271 | 1.17 | −0.598 | 0.19 | 3.256 | 20.20 | −56.59 | −222.19 | −428.05 | yes |
| 3.5 | 31.731 | 3.46 | −0.990 | 0.18 | 3.176 | 19.70 | −58.99 | −226.93 | −435.13 | yes |
| 5.0 | 32.191 | 6.77 | −1.306 | 0.18 | 3.121 | 19.36 | −60.31 | −229.51 | −438.99 | no |
| 7.0 | 32.804 | 12.50 | −1.681 | 0.18 | 3.058 | 18.97 | −61.60 | −232.04 | −442.77 | no |
| 9.5 | 33.571 | 21.69 | −2.152 | 0.18 | 2.962 | 18.38 | −64.08 | −236.93 | −450.07 | no |

Modes that are imaginary or under 0.1 THz are left out of the sums, and take their entropy with them. So the fit uses the longest run of volumes round the static one in which a real lowest mode keeps a third of its frequency, the share that is left out changes by under 0.05%, the cell relaxed, and the results lie on smooth curves.

The static energy is fitted by a third-order Birch–Murnaghan curve, which gives the calculated pressures within 0.02 GPa, and the phonons' free energy by a parabola, which misses it at 300 K by at most 0.031 meV per atom. Their sum F is least at the equilibrium volume. There B = V·∂²F/∂V², α = (∂s/∂V)/B with s the entropy, and Cp = Cv + T·V·B·α².

| T (K) | Volume (Å³/atom) | B (GPa) | α volume (10⁻⁶/K) | The same to first order | Cp (J/(K mol of atoms)) |
| --- | --- | --- | --- | --- | --- |
| 0 | 30.8286 | 30.6 | 0.0 | 0.0 | 0.000 |
| 50 | 30.8592 | 30.0 | 45.7 | 40.3 | 12.045 |
| 75 | 30.9016 | 29.4 | 62.2 | 54.2 | 17.330 |
| 100 | 30.9536 | 28.8 | 72.5 | 61.6 | 20.272 |
| 125 | 31.0132 | 28.2 | 79.7 | 65.7 | 21.995 |
| 150 | 31.0770 | 27.5 | 85.5 | 68.2 | 23.097 |
| 200 | 31.2181 | 26.2 | 95.6 | 70.8 | 24.452 |
| 250 | 31.3753 | 24.8 | 105.5 | 72.1 | 25.355 |
| 300 | 31.5502 | 23.3 | 116.7 | 72.9 | 26.134 |

By 350 K the least free energy has left the volumes in the fit, and no value is given.

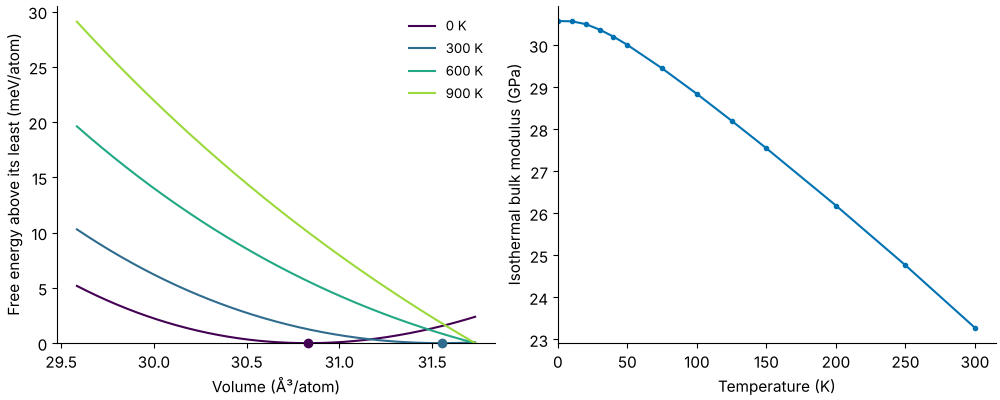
The fitted quasi-harmonic free energy of S16 against volume, each curve measured from its own lowest value, with a dot on each minimum that lies inside the range (left). The bulk modulus is the curvature at the minimum (right).

#### Error bars

The first-order calculation was repeated with a supercell of 540 atoms, a mesh of 8×4×4 and strains of ±1.0%. Its lowest mode is 0.31 THz. At 300 K the two runs give the following.

| Run | α along a (10⁻⁶/K) | along b | along c | α volume | γ = αBV/Cv | Static B (GPa) | Cp (J/(K mol of atoms)) | Entropy (J/(K mol of atoms)) |
| --- | --- | --- | --- | --- | --- | --- | --- | --- |
| Main | 36.81 | 18.21 | 17.86 | 72.87 | 1.76 | 31.82 | 25.22 | 42.87 |
| Repeated | 32.09 | 19.00 | 20.06 | 71.15 | 1.72 | 31.76 | 25.19 | 42.88 |

The fit over volume was repeated without an outer volume.

| Fit | B (GPa) | α volume (10⁻⁶/K) |
| --- | --- | --- |
| All volumes | 23.28 | 116.65 |
| Without the smallest | 23.07 | 117.37 |

| Value | Source | Arithmetic | Change |
| --- | --- | --- | --- |
| Volume expansion, first order (10⁻⁶/K) | supercell, mesh and strain | 71.15 − 72.87 | −1.72 |
| Volume expansion, first order (10⁻⁶/K) | the two theories | 116.65 − 72.87 | 43.78 |
| Volume expansion, quasi-harmonic over volume (10⁻⁶/K) | the two theories | 72.87 − 116.65 | −43.78 |
| Volume expansion, quasi-harmonic over volume (10⁻⁶/K) | the fit's range | 117.37 − 116.65 | 0.72 |
| Grüneisen parameter, αBV/Cv | supercell, mesh and strain | 1.72 − 1.76 | −0.04 |
| Grüneisen parameter, αBV/Cv | the two theories | 43.78 × 0.0242, which is BV/Cv in 10⁶ K | 1.06 |
| Cp (J/(K mol of atoms)) | supercell, mesh and strain | 25.19 − 25.22 | −0.03 |
| Cp (J/(K mol of atoms)) | the expansion's bar | 2 × 43.81/72.87 × 0.95, which is Cp − Cv | 1.14 |
| Vibrational entropy (J/(K mol of atoms)) | supercell, mesh and strain | 42.88 − 42.87 | 0.01 |
| Static bulk modulus (GPa) | supercell, mesh and strain | 31.76 − 31.82 | −0.06 |
| Bulk modulus, quasi-harmonic over volume (GPa) | the fit's range | 23.07 − 23.28 | −0.21 |

A value's bar is the root of the sum of the squares of its changes, and at least one in the last place that is printed.

### The polymorph's values

| At 300 K | Value | Error bar | The bar covers |
| --- | --- | --- | --- |
| Volume expansion, first order (10⁻⁶/K) | 72.9 | ±43.8 | supercell, mesh and strain; the two theories |
| Volume expansion, quasi-harmonic over volume (10⁻⁶/K) | 116.7 | ±43.8 | the two theories; the fit's range |
| Grüneisen parameter, αBV/Cv | 1.76 | ±1.06 | supercell, mesh and strain; the two theories |
| Cp (J/(K mol of atoms)) | 25.22 | ±1.14 | supercell, mesh and strain; the expansion's bar |
| Vibrational entropy (J/(K mol of atoms)) | 42.87 | ±0.01 | supercell, mesh and strain |
| Static bulk modulus (GPa) | 31.8 | ±0.1 | supercell, mesh and strain |
| Bulk modulus, quasi-harmonic over volume (GPa) | 23.3 | ±0.2 | the fit's range |
| Cp (J/(g K)) | 0.347 | ±0.016 | supercell, mesh and strain; the expansion's bar |
| Debye temperature of the hot limit, from the mean square frequency (K) | 223 | not calculated | nothing |

The linear expansion of S16 at 300 K, to first order and in 10⁻⁶/K, is:

| Run | Along a | Along b | Along c | Least principal value | Middle | Greatest |
| --- | --- | --- | --- | --- | --- | --- |
| Main | 36.8 | 18.2 | 17.9 | 17.9 | 18.2 | 36.8 |
| Repeated with other settings | 32.1 | 19.0 | 20.1 | 19.0 | 20.1 | 32.1 |

As a test, six supercells were drawn from the harmonic phonons' own distribution of displacements, with zero-point motion. This is the rms force that the harmonic constants miss in them, as a share of the whole, at the first of 100, 300 and 600 K where it passes 40%. The test's supercell is smaller than the phonons', and has harmonic constants of its own. A large share need not shift an element's mean frequency much.

| T (K) | All atoms of S16 | Cl | Ge | Sr |
| --- | --- | --- | --- | --- |
| 600 | 52% | 66% | 35% | 51% |

No bar covers anharmonicity beyond the quasi-harmonic level or the functional's error. In S16 52% of the rms force at 600 K isn't harmonic, so its values at that temperature and above are rough. No separate long-range electric term is added to the phonons, so the splitting of longitudinal from transverse optical modes is missing at Γ and rough near it. Values above room temperature assume that the phase survives.

## Thermal conductivity of the lattice of polymorph S16

The phonons here are calculated in the learned interatomic potential that was used for the structure search.

Phonons carry heat in two ways. Each mode travels as a particle until it is scattered, which gives κ = Σ c·v·v·τ/V from its heat capacity c, group velocity v and lifetime τ. Where branches lie closer together than their widths, heat also passes between them like a wave. That second part, the coherence, comes from the terms of the Green–Kubo formula that join two different branches at one wave vector, each weighted by a Lorentzian of their difference in frequency with the sum of their widths. It is negligible in simple crystals, but its share grows with temperature, and it can dominate in large or soft cells. Both need the modes' widths, and so the cubic part of the energy.

### Polymorph S16

The structure (36 atoms in the primitive cell) is at rest in the potential, and its harmonic constants come from a supercell of 1440 atoms.

#### How anharmonic it is

Six supercells were drawn at each temperature from the harmonic phonons' own distribution of displacements, with zero-point motion and without modes under 0.3 THz. The measure is the rms of the force that the harmonic constants miss, over the rms of the whole force. The test's supercell is smaller than the phonons', and has harmonic constants of its own. Perturbation theory is taken here to be rough where that passes 0.4.

| T (K) | All atoms | Cl | Ge | Sr |
| --- | --- | --- | --- | --- |
| 100 | 0.177 | 0.230 | 0.138 | 0.174 |
| 300 | 0.294 | 0.391 | 0.240 | 0.282 |
| 600 | 0.525 | 0.661 | 0.345 | 0.511 |

#### Third-order force constants

Each atom of the primitive cell was moved by ±0.03 Å along each axis, together with each atom within 6.90 Å of it, in a supercell of 108 atoms. That took 62,640 supercells. From the force F on a third atom, Φ = −[F(+,+) − F(+,−) − F(−,+) + F(−,−)]/(4h²), where h is the step. The constants were kept for the 44,712 ordered sets of three atoms, the first in the primitive cell, that all lie within that range of one another. They should not depend on the order of the three, and averaging over the orders changed them by 3.04%. They should also sum to zero over any one atom, since moving the whole crystal costs nothing. The cut-off breaks that rule slightly, and restoring it changed them by 1.96%.

#### Widths

A mode decays into two others, or merges with one, at a rate given by the golden rule, and its width is that rate over 2π. The sum runs over a mesh of 126 wave vectors, of which 32 are distinct, with tetrahedra for the conservation of energy. Natural isotopes add a width that doesn't depend on temperature. Widths here are full widths in THz, and a lifetime is τ = 1/(2π × width). These are the optical modes at Γ. The rule fails for a mode that is wider than its frequency, and overstates the isotopes' width in a flat branch. No separate long-range electric term is added to the phonons, so the splitting of longitudinal from transverse optical modes is missing at Γ and rough near it.

| Mode | THz | Width at 100 K | 300 K | 600 K | From isotopes | Lifetime at 300 K (ps) |
| --- | --- | --- | --- | --- | --- | --- |
| 4 | 1.09 | 0.0408 | 0.1339 | 0.2702 | 0.0001 | 1.19 |
| 5 | 1.19 | 0.0552 | 0.1788 | 0.3603 | 0.0001 | 0.890 |
| 6 | 1.24 | 0.0461 | 0.1526 | 0.3081 | 0.0001 | 1.04 |
| 7 | 1.29 | 0.0678 | 0.2206 | 0.4447 | 0.0003 | 0.721 |
| 8 | 1.32 | 0.0716 | 0.2325 | 0.4687 | 0.0005 | 0.683 |
| 9 | 1.51 | 0.0360 | 0.1185 | 0.2391 | 0.0001 | 1.34 |
| 10 | 1.60 | 0.0211 | 0.0704 | 0.1422 | 0.0002 | 2.25 |
| 11 | 1.71 | 0.0223 | 0.0756 | 0.1530 | 0.0002 | 2.10 |
| 12 | 1.75 | 0.0599 | 0.2003 | 0.4049 | 0.0004 | 0.793 |
| 13 | 1.75 | 0.0316 | 0.1034 | 0.2087 | 0.0002 | 1.54 |
| 14 | 1.78 | 0.0278 | 0.0976 | 0.1982 | 0.0001 | 1.63 |
| 15 | 1.84 | 0.0343 | 0.1094 | 0.2201 | 0.0003 | 1.45 |
| 16 | 1.97 | 0.0300 | 0.1002 | 0.2027 | 0.0003 | 1.58 |
| 17 | 1.98 | 0.0432 | 0.1384 | 0.2785 | 0.0002 | 1.15 |
| 18 | 1.98 | 0.0386 | 0.1277 | 0.2579 | 0.0002 | 1.24 |
| 19 | 1.99 | 0.0221 | 0.0738 | 0.1492 | 0.0002 | 2.15 |
| 20 | 2.11 | 0.0355 | 0.1147 | 0.2311 | 0.0011 | 1.37 |
| 21 | 2.12 | 0.0411 | 0.1325 | 0.2670 | 0.0003 | 1.20 |
| 22 | 2.14 | 0.0362 | 0.1159 | 0.2335 | 0.0004 | 1.37 |
| 23 | 2.22 | 0.0299 | 0.0977 | 0.1972 | 0.0004 | 1.62 |
| 24 | 2.30 | 0.0490 | 0.1650 | 0.3338 | 0.0009 | 0.959 |
| 25 | 2.32 | 0.0376 | 0.1239 | 0.2502 | 0.0003 | 1.28 |
| 26 | 2.34 | 0.0449 | 0.1437 | 0.2893 | 0.0009 | 1.10 |
| 27 | 2.38 | 0.0292 | 0.0937 | 0.1887 | 0.0005 | 1.69 |
| 28 | 2.39 | 0.0431 | 0.1389 | 0.2799 | 0.0009 | 1.14 |
| 29 | 2.40 | 0.0411 | 0.1287 | 0.2586 | 0.0008 | 1.23 |
| 30 | 2.48 | 0.0326 | 0.1064 | 0.2146 | 0.0005 | 1.49 |
| 31 | 2.52 | 0.0709 | 0.2198 | 0.4413 | 0.0016 | 0.719 |
| 32 | 2.52 | 0.0581 | 0.1822 | 0.3663 | 0.0008 | 0.870 |
| 33 | 2.57 | 0.0331 | 0.1102 | 0.2228 | 0.0004 | 1.44 |
| 34 | 2.63 | 0.0515 | 0.1580 | 0.3169 | 0.0013 | 0.999 |
| 35 | 2.69 | 0.0388 | 0.1262 | 0.2544 | 0.0008 | 1.25 |
| 36 | 2.74 | 0.0298 | 0.0944 | 0.1899 | 0.0004 | 1.68 |
| 37 | 2.75 | 0.0251 | 0.0788 | 0.1583 | 0.0007 | 2.00 |
| 38 | 2.77 | 0.0230 | 0.0747 | 0.1507 | 0.0004 | 2.12 |
| 39 | 2.80 | 0.0488 | 0.1494 | 0.2995 | 0.0005 | 1.06 |
| 40 | 2.80 | 0.0649 | 0.1973 | 0.3952 | 0.0010 | 0.803 |
| 41 | 2.82 | 0.0227 | 0.0737 | 0.1487 | 0.0008 | 2.13 |
| 42 | 2.85 | 0.0392 | 0.1230 | 0.2472 | 0.0012 | 1.28 |
| 43 | 2.91 | 0.0360 | 0.1149 | 0.2313 | 0.0006 | 1.38 |
| 44 | 2.95 | 0.0201 | 0.0621 | 0.1247 | 0.0012 | 2.51 |
| 45 | 2.97 | 0.0171 | 0.0530 | 0.1065 | 0.0007 | 2.96 |
| 46 | 3.02 | 0.0352 | 0.1100 | 0.2211 | 0.0017 | 1.42 |
| 47 | 3.11 | 0.0507 | 0.1603 | 0.3223 | 0.0027 | 0.977 |
| 48 | 3.17 | 0.0207 | 0.0644 | 0.1294 | 0.0033 | 2.35 |
| 49 | 3.18 | 0.0291 | 0.0891 | 0.1785 | 0.0019 | 1.75 |
| 50 | 3.24 | 0.0420 | 0.1333 | 0.2683 | 0.0026 | 1.17 |
| 51 | 3.27 | 0.0262 | 0.0793 | 0.1587 | 0.0013 | 1.97 |
| 52 | 3.28 | 0.0492 | 0.1489 | 0.2981 | 0.0024 | 1.05 |
| 53 | 3.34 | 0.0392 | 0.1198 | 0.2401 | 0.0022 | 1.31 |
| 54 | 3.36 | 0.0319 | 0.0968 | 0.1940 | 0.0007 | 1.63 |
| 55 | 3.39 | 0.0429 | 0.1293 | 0.2589 | 0.0012 | 1.22 |
| 56 | 3.40 | 0.0393 | 0.1178 | 0.2357 | 0.0005 | 1.35 |
| 57 | 3.43 | 0.0515 | 0.1611 | 0.3236 | 0.0033 | 0.968 |
| 58 | 3.44 | 0.0280 | 0.0849 | 0.1700 | 0.0024 | 1.82 |
| 59 | 3.51 | 0.0380 | 0.1144 | 0.2290 | 0.0019 | 1.37 |
| 60 | 3.56 | 0.0337 | 0.1010 | 0.2022 | 0.0020 | 1.54 |
| 61 | 3.56 | 0.0335 | 0.0993 | 0.1985 | 0.0021 | 1.57 |
| 62 | 3.66 | 0.0246 | 0.0752 | 0.1507 | 0.0015 | 2.08 |
| 63 | 3.68 | 0.0502 | 0.1485 | 0.2966 | 0.0053 | 1.03 |
| 64 | 3.70 | 0.0583 | 0.1721 | 0.3437 | 0.0035 | 0.907 |
| 65 | 3.70 | 0.0496 | 0.1460 | 0.2915 | 0.0039 | 1.06 |
| 66 | 3.72 | 0.0395 | 0.1164 | 0.2325 | 0.0082 | 1.28 |
| 67 | 3.76 | 0.0451 | 0.1331 | 0.2658 | 0.0047 | 1.16 |
| 68 | 3.77 | 0.0408 | 0.1206 | 0.2410 | 0.0062 | 1.26 |
| 69 | 3.80 | 0.0182 | 0.0542 | 0.1083 | 0.0023 | 2.82 |
| 70 | 3.81 | 0.0425 | 0.1251 | 0.2498 | 0.0049 | 1.22 |
| 71 | 3.87 | 0.0645 | 0.1939 | 0.3881 | 0.0102 | 0.780 |
| 72 | 3.91 | 0.0799 | 0.2354 | 0.4700 | 0.0105 | 0.647 |
| 73 | 3.91 | 0.0567 | 0.1678 | 0.3352 | 0.0100 | 0.895 |
| 74 | 3.95 | 0.0635 | 0.1853 | 0.3696 | 0.0048 | 0.837 |
| 75 | 4.11 | 0.0394 | 0.1166 | 0.2329 | 0.0039 | 1.32 |
| 76 | 4.14 | 0.0299 | 0.0872 | 0.1739 | 0.0079 | 1.67 |
| 77 | 4.16 | 0.0332 | 0.0958 | 0.1908 | 0.0010 | 1.64 |
| 78 | 4.17 | 0.0488 | 0.1431 | 0.2857 | 0.0050 | 1.07 |
| 79 | 4.19 | 0.0400 | 0.1141 | 0.2270 | 0.0010 | 1.38 |
| 80 | 4.26 | 0.0420 | 0.1201 | 0.2392 | 0.0042 | 1.28 |
| 81 | 4.35 | 0.0342 | 0.0974 | 0.1937 | 0.0028 | 1.59 |
| 82 | 4.42 | 0.0306 | 0.0870 | 0.1731 | 0.0044 | 1.74 |
| 83 | 4.42 | 0.0467 | 0.1340 | 0.2668 | 0.0090 | 1.11 |
| 84 | 4.42 | 0.0297 | 0.0841 | 0.1672 | 0.0034 | 1.82 |
| 85 | 4.52 | 0.0352 | 0.0987 | 0.1961 | 0.0162 | 1.39 |
| 86 | 4.55 | 0.0468 | 0.1348 | 0.2687 | 0.0096 | 1.10 |
| 87 | 4.56 | 0.0485 | 0.1393 | 0.2774 | 0.0117 | 1.05 |
| 88 | 4.62 | 0.0430 | 0.1238 | 0.2466 | 0.0072 | 1.22 |
| 89 | 4.68 | 0.0411 | 0.1155 | 0.2294 | 0.0036 | 1.34 |
| 90 | 4.72 | 0.0598 | 0.1678 | 0.3333 | 0.0058 | 0.917 |
| 91 | 4.73 | 0.0429 | 0.1201 | 0.2387 | 0.0062 | 1.26 |
| 92 | 4.79 | 0.0691 | 0.1932 | 0.3837 | 0.0063 | 0.798 |
| 93 | 4.82 | 0.0636 | 0.1772 | 0.3519 | 0.0090 | 0.854 |
| 94 | 4.89 | 0.0429 | 0.1195 | 0.2372 | 0.0056 | 1.27 |
| 95 | 4.94 | 0.0384 | 0.1074 | 0.2132 | 0.0058 | 1.41 |
| 96 | 4.97 | 0.0886 | 0.2448 | 0.4855 | 0.0072 | 0.632 |
| 97 | 5.01 | 0.0594 | 0.1647 | 0.3269 | 0.0087 | 0.918 |
| 98 | 5.03 | 0.0669 | 0.1846 | 0.3661 | 0.0107 | 0.815 |
| 99 | 5.19 | 0.1257 | 0.3446 | 0.6829 | 0.0051 | 0.455 |
| 100 | 5.19 | 0.0635 | 0.1742 | 0.3453 | 0.0101 | 0.864 |
| 101 | 5.23 | 0.0530 | 0.1451 | 0.2875 | 0.0026 | 1.08 |
| 102 | 5.29 | 0.0599 | 0.1638 | 0.3245 | 0.0080 | 0.926 |
| 103 | 5.33 | 0.0522 | 0.1423 | 0.2819 | 0.0044 | 1.08 |
| 104 | 5.46 | 0.0870 | 0.2362 | 0.4676 | 0.0030 | 0.665 |
| 105 | 5.70 | 0.0849 | 0.2292 | 0.4534 | 0.0706 | 0.531 |
| 106 | 5.71 | 0.0675 | 0.1822 | 0.3605 | 0.0332 | 0.739 |
| 107 | 5.78 | 0.0811 | 0.2194 | 0.4340 | 0.0306 | 0.637 |
| 108 | 5.91 | 0.0753 | 0.2030 | 0.4016 | 0.0095 | 0.749 |

Over the whole mesh at 300 K, with the branches numbered by frequency and the means weighted by heat capacity:

| Branch | Mean THz | Heat capacity (kJ/(m³ K)) | Mean speed (km/s) | Mean width (THz) | Particle conductivity (mW/(m K)) |
| --- | --- | --- | --- | --- | --- |
| 1 | 0.80 | 12.4 | 1.076 | 0.0711 | 24.1 |
| 2 | 0.92 | 12.4 | 1.089 | 0.0627 | 49.6 |
| 3 | 1.06 | 12.4 | 0.840 | 0.0821 | 24.9 |
| 4 | 1.14 | 12.5 | 0.329 | 0.1016 | 1.5 |
| 5 | 1.21 | 12.5 | 0.394 | 0.1087 | 3.1 |
| 6 | 1.30 | 12.5 | 0.493 | 0.1131 | 2.1 |
| 7 | 1.37 | 12.5 | 0.467 | 0.1194 | 1.8 |
| 8 | 1.44 | 12.5 | 0.468 | 0.1094 | 2.1 |
| 9 | 1.51 | 12.4 | 0.364 | 0.1183 | 1.0 |
| 10 | 1.57 | 12.4 | 0.439 | 0.1103 | 1.5 |
| 11 | 1.64 | 12.4 | 0.428 | 0.1101 | 1.6 |
| 12 | 1.70 | 12.4 | 0.292 | 0.1125 | 0.7 |
| 13 | 1.76 | 12.4 | 0.489 | 0.1065 | 2.6 |
| 14 | 1.80 | 12.4 | 0.467 | 0.1148 | 1.8 |
| 15 | 1.85 | 12.4 | 0.521 | 0.1105 | 3.1 |
| 16 | 1.92 | 12.4 | 0.415 | 0.1150 | 1.9 |
| 17 | 1.96 | 12.4 | 0.329 | 0.1166 | 0.8 |
| 18 | 2.00 | 12.4 | 0.298 | 0.1149 | 0.9 |
| 19 | 2.04 | 12.4 | 0.317 | 0.1162 | 0.8 |
| 20 | 2.08 | 12.4 | 0.321 | 0.1175 | 0.8 |
| 21 | 2.12 | 12.4 | 0.323 | 0.1312 | 0.7 |
| 22 | 2.16 | 12.4 | 0.305 | 0.1264 | 0.8 |
| 23 | 2.20 | 12.4 | 0.347 | 0.1227 | 0.9 |
| 24 | 2.23 | 12.4 | 0.272 | 0.1346 | 0.5 |
| 25 | 2.27 | 12.4 | 0.271 | 0.1243 | 0.5 |
| 26 | 2.31 | 12.4 | 0.245 | 0.1262 | 0.4 |
| 27 | 2.35 | 12.4 | 0.316 | 0.1312 | 0.7 |
| 28 | 2.39 | 12.4 | 0.345 | 0.1217 | 0.9 |
| 29 | 2.43 | 12.4 | 0.323 | 0.1237 | 0.7 |
| 30 | 2.47 | 12.3 | 0.304 | 0.1171 | 0.7 |
| 31 | 2.52 | 12.3 | 0.287 | 0.1345 | 0.6 |
| 32 | 2.55 | 12.3 | 0.235 | 0.1360 | 0.5 |
| 33 | 2.58 | 12.3 | 0.261 | 0.1440 | 0.5 |
| 34 | 2.62 | 12.3 | 0.245 | 0.1243 | 0.4 |
| 35 | 2.67 | 12.3 | 0.241 | 0.1152 | 0.5 |
| 36 | 2.71 | 12.3 | 0.317 | 0.1195 | 0.7 |
| 37 | 2.75 | 12.3 | 0.282 | 0.1137 | 0.6 |
| 38 | 2.78 | 12.3 | 0.220 | 0.1126 | 0.4 |
| 39 | 2.81 | 12.3 | 0.196 | 0.1158 | 0.3 |
| 40 | 2.85 | 12.3 | 0.241 | 0.1158 | 0.5 |
| 41 | 2.89 | 12.3 | 0.290 | 0.1054 | 0.8 |
| 42 | 2.93 | 12.3 | 0.271 | 0.1081 | 0.6 |
| 43 | 2.96 | 12.3 | 0.236 | 0.0965 | 0.5 |
| 44 | 3.00 | 12.3 | 0.220 | 0.1028 | 0.4 |
| 45 | 3.03 | 12.3 | 0.302 | 0.1087 | 0.7 |
| 46 | 3.06 | 12.3 | 0.238 | 0.1094 | 0.5 |
| 47 | 3.10 | 12.3 | 0.318 | 0.1113 | 1.0 |
| 48 | 3.13 | 12.3 | 0.312 | 0.1071 | 0.9 |
| 49 | 3.16 | 12.2 | 0.267 | 0.1248 | 0.6 |
| 50 | 3.20 | 12.2 | 0.242 | 0.1330 | 0.4 |
| 51 | 3.23 | 12.2 | 0.267 | 0.1312 | 0.5 |
| 52 | 3.26 | 12.2 | 0.191 | 0.1365 | 0.2 |
| 53 | 3.30 | 12.2 | 0.279 | 0.1303 | 0.6 |
| 54 | 3.34 | 12.2 | 0.250 | 0.1269 | 0.5 |
| 55 | 3.39 | 12.2 | 0.285 | 0.1237 | 0.6 |
| 56 | 3.42 | 12.2 | 0.258 | 0.1269 | 0.4 |
| 57 | 3.46 | 12.2 | 0.321 | 0.1302 | 0.8 |
| 58 | 3.50 | 12.2 | 0.311 | 0.1233 | 0.7 |
| 59 | 3.53 | 12.2 | 0.321 | 0.1220 | 0.8 |
| 60 | 3.57 | 12.2 | 0.427 | 0.1169 | 1.3 |
| 61 | 3.62 | 12.2 | 0.305 | 0.1262 | 0.6 |
| 62 | 3.65 | 12.2 | 0.257 | 0.1197 | 0.5 |
| 63 | 3.68 | 12.2 | 0.282 | 0.1254 | 0.5 |
| 64 | 3.71 | 12.1 | 0.301 | 0.1343 | 0.6 |
| 65 | 3.74 | 12.1 | 0.240 | 0.1424 | 0.4 |
| 66 | 3.78 | 12.1 | 0.288 | 0.1446 | 0.5 |
| 67 | 3.80 | 12.1 | 0.247 | 0.1496 | 0.4 |
| 68 | 3.83 | 12.1 | 0.232 | 0.1568 | 0.3 |
| 69 | 3.86 | 12.1 | 0.237 | 0.1589 | 0.3 |
| 70 | 3.89 | 12.1 | 0.281 | 0.1579 | 0.5 |
| 71 | 3.93 | 12.1 | 0.313 | 0.1467 | 0.8 |
| 72 | 3.96 | 12.1 | 0.339 | 0.1454 | 0.7 |
| 73 | 4.00 | 12.1 | 0.367 | 0.1435 | 0.7 |
| 74 | 4.05 | 12.1 | 0.424 | 0.1202 | 1.5 |
| 75 | 4.09 | 12.1 | 0.340 | 0.1229 | 0.9 |
| 76 | 4.13 | 12.1 | 0.274 | 0.1152 | 0.5 |
| 77 | 4.18 | 12.1 | 0.278 | 0.1140 | 0.5 |
| 78 | 4.23 | 12.0 | 0.320 | 0.1161 | 0.8 |
| 79 | 4.27 | 12.0 | 0.305 | 0.1239 | 0.5 |
| 80 | 4.32 | 12.0 | 0.265 | 0.1236 | 0.5 |
| 81 | 4.39 | 12.0 | 0.325 | 0.1224 | 0.8 |
| 82 | 4.43 | 12.0 | 0.260 | 0.1333 | 0.4 |
| 83 | 4.47 | 12.0 | 0.205 | 0.1343 | 0.3 |
| 84 | 4.50 | 12.0 | 0.253 | 0.1309 | 0.4 |
| 85 | 4.54 | 12.0 | 0.204 | 0.1380 | 0.3 |
| 86 | 4.57 | 12.0 | 0.242 | 0.1440 | 0.3 |
| 87 | 4.61 | 12.0 | 0.255 | 0.1464 | 0.3 |
| 88 | 4.64 | 12.0 | 0.255 | 0.1454 | 0.4 |
| 89 | 4.69 | 11.9 | 0.192 | 0.1401 | 0.2 |
| 90 | 4.71 | 11.9 | 0.191 | 0.1471 | 0.2 |
| 91 | 4.75 | 11.9 | 0.185 | 0.1564 | 0.2 |
| 92 | 4.79 | 11.9 | 0.194 | 0.1602 | 0.2 |
| 93 | 4.83 | 11.9 | 0.206 | 0.1819 | 0.2 |
| 94 | 4.87 | 11.9 | 0.239 | 0.1889 | 0.2 |
| 95 | 4.91 | 11.9 | 0.258 | 0.2066 | 0.3 |
| 96 | 4.96 | 11.9 | 0.286 | 0.2153 | 0.3 |
| 97 | 5.02 | 11.9 | 0.226 | 0.1936 | 0.2 |
| 98 | 5.06 | 11.8 | 0.300 | 0.2030 | 1.4 |
| 99 | 5.11 | 11.8 | 0.340 | 0.2013 | 0.6 |
| 100 | 5.15 | 11.8 | 0.228 | 0.2032 | 0.2 |
| 101 | 5.20 | 11.8 | 0.287 | 0.2009 | 0.3 |
| 102 | 5.28 | 11.8 | 0.391 | 0.1862 | 0.7 |
| 103 | 5.35 | 11.8 | 0.619 | 0.2346 | 1.5 |
| 104 | 5.40 | 11.8 | 0.492 | 0.2177 | 0.9 |
| 105 | 5.66 | 11.7 | 0.194 | 0.2480 | 0.1 |
| 106 | 5.72 | 11.7 | 0.199 | 0.2521 | 0.1 |
| 107 | 5.79 | 11.7 | 0.485 | 0.2573 | 1.5 |
| 108 | 5.90 | 11.6 | 0.494 | 0.2427 | 0.9 |

The heat capacity comes to 1.31 MJ/(m³ K), and the last column to 0.177 W/(m K). The mean mode moves at 0.32 km/s and has a width of 0.14 THz, against a mean spacing between branches of 6.21/108 = 0.058 THz. Weighted by the particle conductivity, the median speed is 1.59 km/s, the median lifetime 2.6 ps and the median mean free path 4.7 nm.

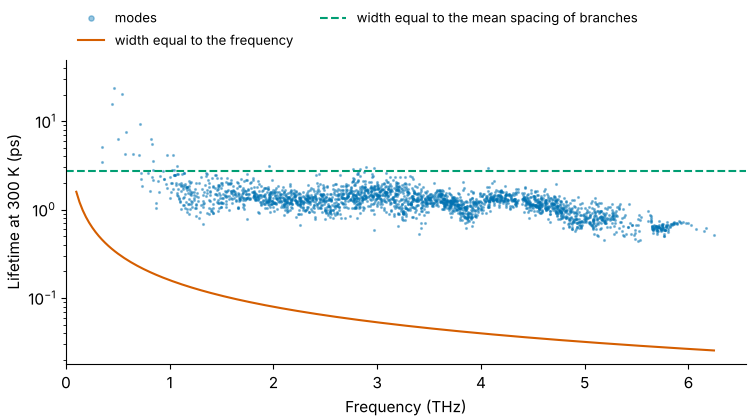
The lifetimes at 300 K of 2,500 modes of S16, picked at random from the mesh's distinct wave vectors. Modes below the dashed line overlap their neighbours, as do some above it where branches crowd. Below the solid line a mode would hardly oscillate, and none of those drawn lies there.

#### The conductivity

Conductivities are in W/(m K). x, y and z are the Cartesian axes in which the conventional cell's unit vectors are a = (1.000, 0.000, 0.000), b = (0.000, 1.000, 0.000), c = (0.000, 0.000, 1.000).

| T (K) | xx | yy | zz | yz | xz | xy | Mean as particles | Mean between branches | Mean in total | Width ÷ frequency, capped at 100%, mean by heat capacity |
| --- | --- | --- | --- | --- | --- | --- | --- | --- | --- | --- |
| 50 | 1.099 | 1.648 | 1.084 | 0.000 | 0.000 | 0.000 | 1.160 | 0.116 | 1.277 | 0.7% |
| 100 | 0.642 | 0.971 | 0.647 | 0.000 | 0.000 | 0.000 | 0.529 | 0.225 | 0.754 | 1.5% |
| 150 | 0.515 | 0.800 | 0.544 | 0.000 | 0.000 | 0.000 | 0.352 | 0.268 | 0.620 | 2.2% |
| 200 | 0.452 | 0.713 | 0.493 | 0.000 | 0.000 | 0.000 | 0.264 | 0.288 | 0.552 | 3.0% |
| 300 | 0.385 | 0.616 | 0.438 | 0.000 | 0.000 | 0.000 | 0.177 | 0.303 | 0.480 | 4.4% |
| 400 | 0.349 | 0.559 | 0.408 | 0.000 | 0.000 | 0.000 | 0.133 | 0.306 | 0.439 | 5.9% |
| 500 | 0.326 | 0.520 | 0.388 | 0.000 | 0.000 | 0.000 | 0.107 | 0.305 | 0.411 | 7.4% |
| 600 | 0.309 | 0.491 | 0.373 | 0.000 | 0.000 | 0.000 | 0.089 | 0.302 | 0.391 | 8.9% |
| 750 | 0.290 | 0.456 | 0.356 | 0.000 | 0.000 | 0.000 | 0.071 | 0.296 | 0.367 | 11.1% |
| 900 | 0.276 | 0.429 | 0.341 | 0.000 | 0.000 | 0.000 | 0.059 | 0.289 | 0.349 | 13.3% |

At 300 K the principal values are 0.385, 0.438 and 0.616, and the terms between branches give 63% of the mean. From 300 to 600 K the mean goes as T to the power −0.30, where particles with a classical heat capacity would give −1. The value at 50 K hangs on few modes, and is the least sure.

With the heat capacity C, the mean conductivity gives the diffusivity κ/C, which sets how fast a change of temperature spreads, and the effusivity √(κC), which sets how much heat a surface takes up.

| T (K) | κ (W/(m K)) | C (MJ/(m³ K)) | Diffusivity (mm²/s) | Effusivity (W √s/(m² K)) |
| --- | --- | --- | --- | --- |
| 100 | 0.754 | 1.08 | 0.701 | 900 |
| 300 | 0.480 | 1.31 | 0.365 | 790 |
| 600 | 0.391 | 1.34 | 0.291 | 720 |

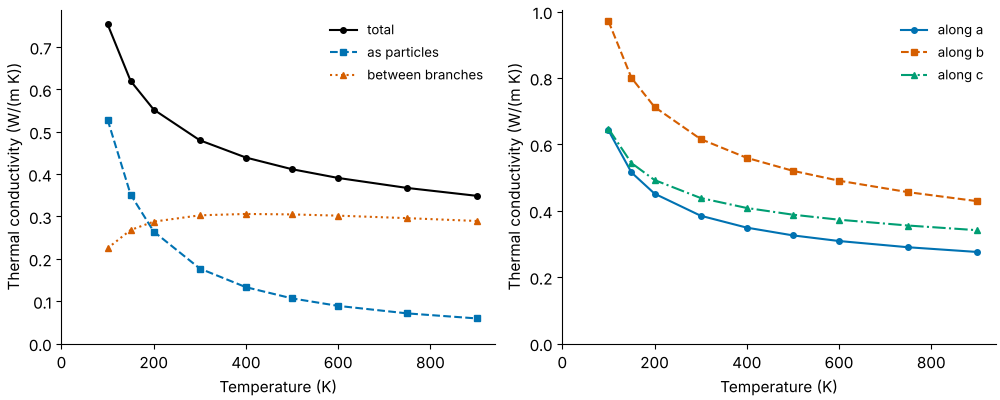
The lattice's thermal conductivity of S16, from the first run (on a mesh, with Lorentzian lines), as the mean over directions with its two parts (left), and in total along the conventional cell's axes (right).

#### Which phonons carry it

| Frequency (THz) | Particle conductivity at 300 K (mW/(m K)) |
| --- | --- |
| 0.00 to 0.31 | 0.0 |
| 0.31 to 0.62 | 46.6 |
| 0.62 to 0.94 | 39.0 |
| 0.94 to 1.25 | 17.5 |
| 1.25 to 1.56 | 8.0 |
| 1.56 to 1.87 | 10.7 |
| 1.87 to 2.19 | 6.7 |
| 2.19 to 2.50 | 5.3 |
| 2.50 to 2.81 | 4.2 |
| 2.81 to 3.12 | 5.7 |
| 3.12 to 3.44 | 4.4 |
| 3.44 to 3.75 | 5.7 |
| 3.75 to 4.06 | 6.0 |
| 4.06 to 4.37 | 4.0 |
| 4.37 to 4.68 | 3.0 |
| 4.68 to 5.00 | 1.7 |
| 5.00 to 5.31 | 3.5 |
| 5.31 to 5.62 | 2.3 |
| 5.62 to 5.93 | 2.0 |
| 5.93 to 6.25 | 0.7 |

| Mean free path up to (nm) | Share of the particle conductivity |
| --- | --- |
| 0.24 | 2.0% |
| 0.48 | 11.3% |
| 0.96 | 29.8% |
| 1.9 | 40.4% |
| 3.9 | 48.3% |
| 7.7 | 59.0% |
| 15 | 69.9% |
| 31 | 83.2% |

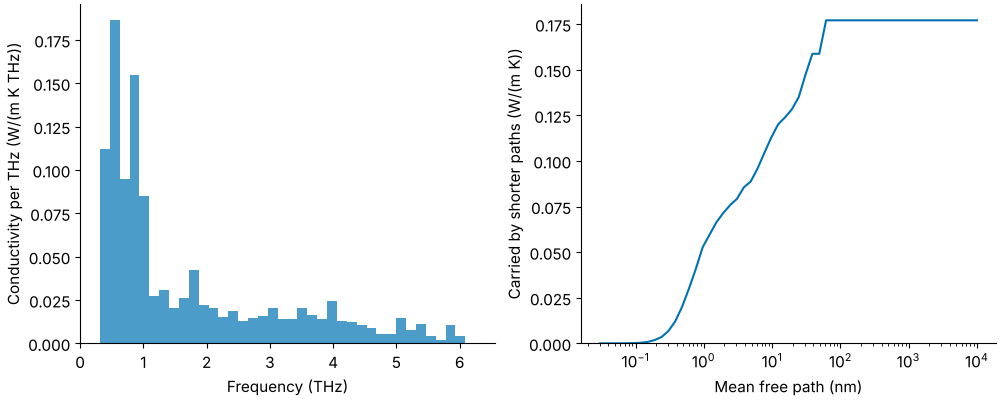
Which phonons of S16 carry the particle part of the conductivity at 300 K, by frequency (left) and accumulated over mean free path (right). Half of it comes from under 1.0 THz, and half from paths shorter than 4.7 nm.

Walls a distance L apart add a rate of about v/L to each mode. This is the mean conductivity with them, taking the terms between branches as unchanged, beside that of an isotopically pure crystal.

| T (K) | Large crystal | L = 10 nm | L = 30 nm | L = 100 nm | L = 1,000 nm | No isotopes |
| --- | --- | --- | --- | --- | --- | --- |
| 100 | 0.754 | 0.447 | 0.533 | 0.624 | 0.730 | 0.762 |
| 300 | 0.480 | 0.414 | 0.440 | 0.462 | 0.477 | 0.481 |
| 600 | 0.391 | 0.367 | 0.378 | 0.386 | 0.390 | 0.391 |

#### Convergence

At 300 K, as means over directions in W/(m K):

| Run | Wave vectors | Range of the constants (Å) | As particles | Between branches | Total |
| --- | --- | --- | --- | --- | --- |
| Main | 126 | 6.90 | 0.177 | 0.303 | 0.480 |
| Coarser mesh | 48 | 6.90 | 0.145 | 0.329 | 0.474 |
| Coarser mesh and shorter range | 48 | 5.67 | 0.161 | 0.331 | 0.492 |

The runs' differences give an error bar on the mean at 300 K. Where the finer mesh gives more, what a mesh misses is taken to go as its spacing.

| Source | Arithmetic | Change (W/(m K)) |
| --- | --- | --- |
| Mesh, carried on to an endless one | (0.480 − 0.474)/(∛(126/48) − 1) | 0.016 |
| Range of the constants | 0.492 − 0.474 | 0.018 |

The root of the sum of their squares is 0.024 W/(m K).

A finite mesh misses the longest sound waves, and relaxation times treat collisions that keep the crystal momentum as if they resisted the flow. Both tend to make the value too low, and leaving out four-phonon scattering and defects makes it too high.

### The polymorph's values

At 300 K the mean is 0.480 ± 0.024 W/(m K). That bar is the mean's alone, and covers the mesh and the range of the third-order constants, but those constants weren't tested against DFT for S16. It doesn't cover the harmonic supercell's size, four-phonon scattering, the shift of frequencies with temperature or defects, which may matter more.

At 300 K S16 conducts 0.385, 0.616 and 0.438 W/(m K) along its conventional axes a, b and c. Half of its particle part comes from mean free paths under 4.7 nm, and grains of 30 nm would bring the mean down to 0.440 W/(m K).

A screw axis or glide plane pairs bands on the zone's faces. Where the mesh has points there, their heat can be counted as coherence, so that share may be too high and the particle part too low. The total is hardly affected, but the figures for grains and free paths rest on the particle part. In S16 52% of the rms force at 600 K isn't harmonic, so its values at that temperature and above are rough. No separate long-range electric term is added to the phonons, so the splitting of longitudinal from transverse optical modes is missing at Γ and rough near it. The values are for a perfect crystal, and assume that the phase survives at each temperature.

These are the first run's values, on a mesh. Those of the later run, with no mesh, replace them.

Further known sources of error: the mesh of k-points or wave vectors.

## Powder patterns and thermal motion of polymorph S16

DFT here is VASP in r²SCAN+rVV10.

The phonons here are calculated in the learned interatomic potential that was used for the structure search.

A powder pattern is how a laboratory would recognise the phase. The lines' places follow from the cell by Bragg's law, λ = 2d sin θ, and their strengths from the structure factor F = Σ f·exp(−2π² g·U·g)·exp(2πi g·r), summed over the atoms. Here g is the reciprocal vector of length 1/d, r an atom's place, U its tensor of mean square displacements, and f its scattering strength. For X-rays f starts at the atomic number and falls with sin θ/λ, and for neutrons it's a fixed length, which doesn't grow with the atomic number. Both come from standard tables for neutral, natural atoms. The wavelength is set to λ = 1.5406 Å (copper Kα₁) throughout.

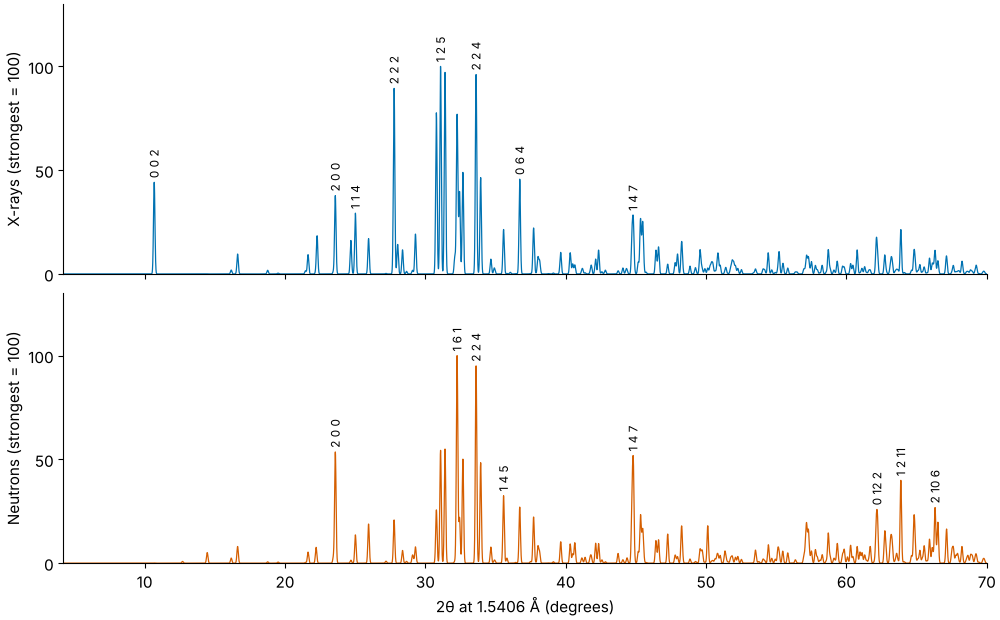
The calculated powder pattern of S16, for X-rays (top) and neutrons (bottom). Lines are given a full width of 0.12°, and some strong peaks are labelled, in the conventional cell of S16, by the reflection that adds the most at their top.

### Polymorph S16

DFT's static cell, in Iba2, has a = 7.454, b = 18.084 and c = 16.453 Å, with α = 90.0°, β = 90.0° and γ = 90.0°. The thermal strain comes from the learned potential's phonons in twelve strained cells. To first order it is the elastic compliance times Σ E·γ/V, where E is a mode's energy with its zero-point part, γ its Grüneisen tensor and V the volume. At 300 K that gives 1.14%, 0.58% and 0.57% along a, b and c. The cell then has a = 7.539, b = 18.189 and c = 16.547 Å, with α = 90.0°, β = 90.0° and γ = 90.0°, which is 2.3% larger in volume. The fractional coordinates are left as DFT's.

#### Thermal motion

An atom of mass m has U = Σ E·e·e*/(m·ω²), averaged over the mesh's wave vectors and summed over the branches, where E is a mode's energy with its zero-point part and e the atom's part of its eigenvector. These come from the learned potential's harmonic phonons, on a mesh of 12×6×6. A finite mesh misses a little of the longest waves' motion. At 300 K the distinct sites have the following, in Å², with B = 8π²U for the mean.

| Element and Wyckoff letter | x | y | z | Least U | Middle | Greatest | Mean U | B |
| --- | --- | --- | --- | --- | --- | --- | --- | --- |
| Cl c | 0.7983 | 0.2863 | 0.2936 | 0.0121 | 0.0147 | 0.0541 | 0.0270 | 2.13 |
| Cl c | 0.2847 | 0.0393 | 0.2068 | 0.0125 | 0.0138 | 0.0346 | 0.0203 | 1.60 |
| Ge c | 0.7467 | 0.3475 | 0.5687 | 0.0084 | 0.0105 | 0.0167 | 0.0119 | 0.94 |
| Ge c | 0.2726 | 0.4034 | 0.4347 | 0.0087 | 0.0109 | 0.0162 | 0.0119 | 0.94 |
| Sr c | 0.3328 | 0.8771 | 0.2520 | 0.0105 | 0.0156 | 0.0234 | 0.0165 | 1.31 |
| Sr c | 0.8002 | 0.1824 | 0.6193 | 0.0088 | 0.0131 | 0.0320 | 0.0180 | 1.42 |
| Sr c | 0.8030 | 0.0715 | 0.8847 | 0.0095 | 0.0131 | 0.0253 | 0.0160 | 1.26 |
| Sr a | 0.0000 | 0.0000 | 0.0727 | 0.0112 | 0.0137 | 0.0143 | 0.0131 | 1.03 |
| Sr b | 0.5000 | 0.0000 | 0.0449 | 0.0100 | 0.0151 | 0.0169 | 0.0140 | 1.11 |
| Sr c | 0.5104 | 0.2387 | 0.4467 | 0.0105 | 0.0125 | 0.0185 | 0.0138 | 1.09 |

| T (K) | Mean U of Cl | Mean U of Ge | Mean U of Sr |
| --- | --- | --- | --- |
| 0 | 0.0044 | 0.0022 | 0.0023 |
| 100 | 0.0088 | 0.0044 | 0.0056 |
| 200 | 0.0161 | 0.0081 | 0.0105 |
| 300 | 0.0236 | 0.0119 | 0.0156 |
| 400 | 0.0313 | 0.0158 | 0.0207 |
| 600 | 0.0467 | 0.0236 | 0.0309 |
| 900 | 0.0699 | 0.0353 | 0.0463 |

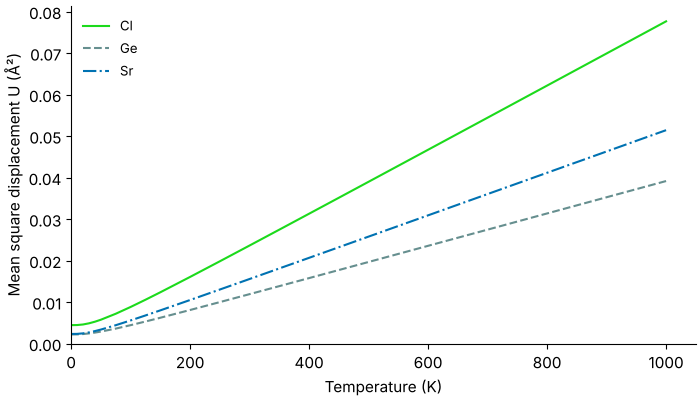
The harmonic mean square displacement along one direction in S16, averaged over directions and over each element's atoms. What remains at 0 K is zero-point motion.

#### The strongest X-ray line, worked through

For 1 2 5, d = 2.8749 Å, so 2θ = 31.08° and sin θ/λ = 0.1739 per Å. Each element's sum is over its atoms in the calculated cell of 36, and holds their phases and thermal factors.

| Element | f (electrons) | Sum, real part | Imaginary part |
| --- | --- | --- | --- |
| Cl | 12.81 | −0.171 | −0.692 |
| Ge | 26.54 | −0.364 | 6.253 |
| Sr | 31.12 | −0.477 | 6.270 |

Adding f times each sum gives |F| = 353.2 electrons. The line's strength is |F|² times the number of equivalent reflections, 8, times the Lorentz and polarisation factor (1 + cos²2θ)/(sin²θ·cos θ) = 25.1. Neutrons have the same form without the factor 1 + cos²2θ.

#### Lines

From 2θ = 3.1° to 70°, 197 distinct reflections reach 1% of the strongest for X-rays or for neutrons. These are the 150 strongest. Reflections that overlap are listed apart.

| h k l | d (Å) | 2θ (°) | Equivalents | X-ray F (electrons) | X-ray strength (strongest = 100) | Neutron F (fm) | Neutron strength (strongest = 100) |
| --- | --- | --- | --- | --- | --- | --- | --- |
| 0 0 2 | 8.2736 | 10.68 | 2 | 155.7 | 44.1 | 2.5 | 0.1 |
| 0 2 2 | 6.1200 | 14.46 | 4 | 5.4 | 0.1 | 18.4 | 5.4 |
| 1 2 1 | 5.4768 | 16.17 | 8 | 24.4 | 1.9 | 10.0 | 2.6 |
| 1 1 2 | 5.3280 | 16.63 | 8 | 56.8 | 9.6 | 18.7 | 8.4 |
| 1 3 2 | 4.1028 | 21.64 | 8 | 73.5 | 9.3 | 19.7 | 5.6 |
| 1 2 3 | 3.9982 | 22.22 | 8 | 30.7 | 1.5 | 24.1 | 8.0 |
| 0 4 2 | 3.9851 | 22.29 | 4 | 148.4 | 17.8 | 4.2 | 0.1 |
| 1 4 1 | 3.7903 | 23.45 | 8 | 27.0 | 1.1 | 15.1 | 2.8 |
| 2 0 0 | 3.7694 | 23.58 | 2 | 316.5 | 36.1 | 126.9 | 49.3 |
| 0 2 4 | 3.7655 | 23.61 | 4 | 50.3 | 1.8 | 35.7 | 7.8 |
| 2 1 1 | 3.6024 | 24.69 | 8 | 111.0 | 16.1 | 11.6 | 1.5 |
| 1 1 4 | 3.5566 | 25.02 | 8 | 151.7 | 29.3 | 36.2 | 14.3 |
| 2 0 2 | 3.4302 | 25.95 | 4 | 170.0 | 17.0 | 62.4 | 19.8 |
| 2 2 2 | 3.2095 | 27.77 | 8 | 296.0 | 89.4 | 49.5 | 21.9 |
| 1 4 3 | 3.1810 | 28.03 | 8 | 119.3 | 14.2 | 0.6 | 0.0 |
| 2 3 1 | 3.1429 | 28.37 | 8 | 109.2 | 11.6 | 27.4 | 6.4 |
| 2 1 3 | 3.0675 | 29.09 | 8 | 43.8 | 1.8 | 21.5 | 3.8 |
| 1 5 2 | 3.0462 | 29.30 | 8 | 145.2 | 19.2 | 31.9 | 8.2 |
| 2 4 0 | 2.9020 | 30.79 | 4 | 435.5 | 77.6 | 85.6 | 27.0 |
| 1 2 5 | 2.8749 | 31.08 | 8 | 353.2 | 100.0 | 88.9 | 57.2 |
| 0 6 2 | 2.8465 | 31.40 | 4 | 497.7 | 97.1 | 127.7 | 57.9 |
| 2 0 4 | 2.7862 | 32.10 | 4 | 146.4 | 8.0 | 15.8 | 0.9 |
| 1 6 1 | 2.7729 | 32.26 | 8 | 306.5 | 69.5 | 120.2 | 97.6 |
| 2 3 3 | 2.7687 | 32.31 | 8 | 124.0 | 11.3 | 42.2 | 12.0 |
| 0 0 6 | 2.7579 | 32.44 | 2 | 462.8 | 39.1 | 116.1 | 22.5 |
| 2 4 2 | 2.7384 | 32.67 | 8 | 260.7 | 48.9 | 89.4 | 52.7 |
| 2 2 4 | 2.6640 | 33.61 | 8 | 376.7 | 96.0 | 126.5 | 100.0 |
| 0 2 6 | 2.6392 | 33.94 | 4 | 374.2 | 46.4 | 128.8 | 50.9 |
| 2 5 1 | 2.5855 | 34.67 | 8 | 106.1 | 7.1 | 37.1 | 8.1 |
| 1 5 4 | 2.5684 | 34.91 | 8 | 63.6 | 2.5 | 13.8 | 1.1 |
| 1 4 5 | 2.5217 | 35.57 | 8 | 189.2 | 21.4 | 77.9 | 34.2 |
| 1 6 3 | 2.5057 | 35.81 | 8 | 20.3 | 0.2 | 21.4 | 2.5 |
| 0 6 4 | 2.4452 | 36.72 | 4 | 404.6 | 45.7 | 103.4 | 28.4 |
| 3 1 2 | 2.3837 | 37.71 | 8 | 187.3 | 18.5 | 63.7 | 20.5 |
| 1 3 6 | 2.3818 | 37.74 | 8 | 90.6 | 4.3 | 25.8 | 3.4 |
| 2 5 3 | 2.3648 | 38.02 | 8 | 122.5 | 7.8 | 40.6 | 8.2 |
| 0 4 6 | 2.3581 | 38.13 | 4 | 146.1 | 5.5 | 47.5 | 5.6 |
| 2 6 2 | 2.2715 | 39.65 | 8 | 140.9 | 9.4 | 48.1 | 10.7 |
| 3 3 2 | 2.2351 | 40.32 | 8 | 149.9 | 10.2 | 46.6 | 9.7 |
| 2 0 6 | 2.2257 | 40.50 | 4 | 146.2 | 4.8 | 45.6 | 4.6 |
| 3 2 3 | 2.2177 | 40.65 | 8 | 98.5 | 4.3 | 48.3 | 10.3 |
| 0 8 2 | 2.1924 | 41.14 | 4 | 66.9 | 1.0 | 32.4 | 2.3 |
| 3 4 1 | 2.1802 | 41.38 | 8 | 36.4 | 0.6 | 26.3 | 3.0 |
| 2 2 6 | 2.1619 | 41.75 | 8 | 41.5 | 0.7 | 24.8 | 2.6 |
| 1 8 1 | 2.1582 | 41.82 | 8 | 98.1 | 4.0 | 26.6 | 3.0 |
| 1 6 5 | 2.1432 | 42.13 | 8 | 132.0 | 7.2 | 49.3 | 10.1 |
| 3 1 4 | 2.1329 | 42.34 | 8 | 168.1 | 11.5 | 49.1 | 9.9 |
| 0 0 8 | 2.0684 | 43.73 | 2 | 97.1 | 0.9 | 69.8 | 4.7 |
| 2 5 5 | 2.0530 | 44.07 | 8 | 86.4 | 2.8 | 20.9 | 1.7 |
| 0 6 6 | 2.0400 | 44.37 | 4 | 86.0 | 1.4 | 37.3 | 2.6 |
| 1 8 3 | 2.0248 | 44.72 | 8 | 151.0 | 8.2 | 76.6 | 21.9 |
| 3 3 4 | 2.0244 | 44.73 | 8 | 165.7 | 9.9 | 51.0 | 9.7 |
| 1 4 7 | 2.0207 | 44.82 | 8 | 255.8 | 23.4 | 112.3 | 47.0 |
| 3 5 2 | 2.0059 | 45.17 | 8 | 125.6 | 5.5 | 39.7 | 5.8 |
| 2 4 6 | 1.9991 | 45.33 | 8 | 272.0 | 25.8 | 80.6 | 23.7 |
| 2 7 3 | 1.9946 | 45.44 | 8 | 138.6 | 6.7 | 43.6 | 6.9 |
| 0 8 4 | 1.9925 | 45.49 | 4 | 310.8 | 16.7 | 70.9 | 9.1 |
| 2 1 7 | 1.9906 | 45.53 | 8 | 136.3 | 6.4 | 40.6 | 6.0 |
| 3 2 5 | 1.9546 | 46.42 | 8 | 172.2 | 9.8 | 53.9 | 10.2 |
| 1 9 0 | 1.9521 | 46.48 | 4 | 137.9 | 3.1 | 37.3 | 2.4 |
| 2 8 0 | 1.9469 | 46.61 | 4 | 281.0 | 12.9 | 82.2 | 11.8 |
| 3 6 1 | 1.9216 | 47.27 | 8 | 121.9 | 4.7 | 65.8 | 14.7 |
| 2 3 7 | 1.9016 | 47.79 | 8 | 124.7 | 4.8 | 31.7 | 3.4 |
| 2 8 2 | 1.8951 | 47.97 | 8 | 169.3 | 8.8 | 30.8 | 3.1 |
| 4 0 0 | 1.8847 | 48.25 | 2 | 394.9 | 11.8 | 138.5 | 15.7 |
| 0 4 8 | 1.8828 | 48.30 | 4 | 193.7 | 5.7 | 54.5 | 4.9 |
| 4 1 1 | 1.8627 | 48.85 | 8 | 113.3 | 3.8 | 25.6 | 2.1 |
| 4 0 2 | 1.8376 | 49.57 | 4 | 279.6 | 11.1 | 64.6 | 6.6 |
| 1 7 6 | 1.8344 | 49.66 | 8 | 101.4 | 2.9 | 32.4 | 3.3 |
| 3 4 5 | 1.8318 | 49.73 | 8 | 75.6 | 1.6 | 40.9 | 5.2 |
| 3 6 3 | 1.8256 | 49.91 | 8 | 95.1 | 2.5 | 12.5 | 0.5 |
| 1 8 5 | 1.8187 | 50.12 | 8 | 97.0 | 2.6 | 78.3 | 18.9 |
| 2 0 8 | 1.8133 | 50.28 | 4 | 158.7 | 3.5 | 3.6 | 0.0 |
| 1 6 7 | 1.8096 | 50.39 | 8 | 130.7 | 4.7 | 16.5 | 0.8 |
| 3 7 0 | 1.8064 | 50.48 | 4 | 181.7 | 4.5 | 28.0 | 1.2 |
| 2 7 5 | 1.7967 | 50.78 | 8 | 104.8 | 3.0 | 32.7 | 3.2 |
| 2 6 6 | 1.7941 | 50.85 | 8 | 183.4 | 9.0 | 33.8 | 3.4 |
| 4 3 1 | 1.7892 | 51.00 | 8 | 124.5 | 4.1 | 36.1 | 3.9 |
| 2 2 8 | 1.7783 | 51.34 | 8 | 53.1 | 0.7 | 42.7 | 5.4 |
| 3 3 6 | 1.7760 | 51.41 | 8 | 101.8 | 2.7 | 5.2 | 0.1 |
| 2 8 4 | 1.7616 | 51.86 | 8 | 151.5 | 5.9 | 34.1 | 3.4 |
| 1 10 1 | 1.7582 | 51.97 | 8 | 142.2 | 5.2 | 4.1 | 0.0 |
| 0 8 6 | 1.7543 | 52.09 | 4 | 154.6 | 3.0 | 44.4 | 2.8 |
| 1 5 8 | 1.7490 | 52.26 | 8 | 102.1 | 2.6 | 34.4 | 3.4 |
| 4 3 3 | 1.7110 | 53.51 | 8 | 98.5 | 2.3 | 48.1 | 6.4 |
| 2 9 3 | 1.6950 | 54.06 | 8 | 98.3 | 2.3 | 27.1 | 2.0 |
| 2 4 8 | 1.6843 | 54.43 | 8 | 182.0 | 7.6 | 46.4 | 5.8 |
| 1 10 3 | 1.6838 | 54.45 | 8 | 62.5 | 0.9 | 36.8 | 3.6 |
| 3 8 1 | 1.6773 | 54.68 | 8 | 92.6 | 2.0 | 30.2 | 2.4 |
| 4 5 1 | 1.6649 | 55.12 | 8 | 91.2 | 1.9 | 46.3 | 5.6 |
| 1 4 9 | 1.6626 | 55.20 | 8 | 214.1 | 10.2 | 42.3 | 4.7 |
| 3 7 4 | 1.6554 | 55.46 | 8 | 110.2 | 2.7 | 47.9 | 6.0 |
| 2 1 9 | 1.6457 | 55.82 | 8 | 114.2 | 2.8 | 44.9 | 5.2 |
| 1 11 0 | 1.6152 | 56.97 | 4 | 149.7 | 2.3 | 51.3 | 3.3 |
| 3 8 3 | 1.6123 | 57.08 | 8 | 93.5 | 1.8 | 53.3 | 7.1 |
| 3 4 7 | 1.6102 | 57.16 | 8 | 172.4 | 6.1 | 81.5 | 16.5 |
| 2 10 2 | 1.6070 | 57.29 | 8 | 191.4 | 7.5 | 79.6 | 15.7 |
| 4 4 4 | 1.6047 | 57.37 | 8 | 97.8 | 2.0 | 34.1 | 2.9 |
| 4 5 3 | 1.6014 | 57.51 | 8 | 114.4 | 2.7 | 48.5 | 5.8 |
| 1 8 7 | 1.6013 | 57.51 | 8 | 125.0 | 3.2 | 9.4 | 0.2 |
| 2 3 9 | 1.5943 | 57.78 | 8 | 137.7 | 3.8 | 49.8 | 6.1 |
| 3 1 8 | 1.5909 | 57.92 | 8 | 85.5 | 1.5 | 33.5 | 2.7 |
| 1 7 8 | 1.5822 | 58.27 | 8 | 141.2 | 3.9 | 39.7 | 3.8 |
| 4 6 2 | 1.5714 | 58.71 | 8 | 244.6 | 11.6 | 79.5 | 15.1 |
| 2 9 5 | 1.5684 | 58.83 | 8 | 114.9 | 2.5 | 37.6 | 3.4 |
| 1 3 10 | 1.5617 | 59.11 | 8 | 97.5 | 1.8 | 31.1 | 2.3 |
| 2 6 8 | 1.5562 | 59.34 | 8 | 132.9 | 3.3 | 45.2 | 4.8 |
| 4 0 6 | 1.5560 | 59.34 | 4 | 170.4 | 2.7 | 56.6 | 3.8 |
| 3 9 2 | 1.5471 | 59.72 | 8 | 137.5 | 3.5 | 43.2 | 4.4 |
| 3 3 8 | 1.5443 | 59.84 | 8 | 130.4 | 3.2 | 54.2 | 6.8 |
| 1 6 9 | 1.5389 | 60.07 | 8 | 14.6 | 0.0 | 37.0 | 3.2 |
| 4 2 6 | 1.5338 | 60.30 | 8 | 165.0 | 5.0 | 62.8 | 9.0 |
| 0 8 8 | 1.5300 | 60.46 | 4 | 214.9 | 4.2 | 54.0 | 3.3 |
| 2 10 4 | 1.5231 | 60.76 | 8 | 253.8 | 11.6 | 61.0 | 8.4 |
| 0 10 6 | 1.5184 | 60.97 | 4 | 78.0 | 0.5 | 66.0 | 4.9 |
| 2 0 10 | 1.5151 | 61.11 | 4 | 131.8 | 1.5 | 68.1 | 5.2 |
| 3 7 6 | 1.5111 | 61.30 | 8 | 140.9 | 3.5 | 43.1 | 4.2 |
| 3 8 5 | 1.5023 | 61.70 | 8 | 82.4 | 1.2 | 60.9 | 8.2 |
| 4 6 4 | 1.4927 | 62.13 | 8 | 281.5 | 13.5 | 89.1 | 17.4 |
| 0 12 2 | 1.4909 | 62.22 | 4 | 305.0 | 7.9 | 132.7 | 19.3 |
| 1 12 1 | 1.4801 | 62.72 | 8 | 227.1 | 8.6 | 81.5 | 14.4 |
| 5 1 2 | 1.4784 | 62.80 | 8 | 97.2 | 1.6 | 51.4 | 5.7 |
| 3 9 4 | 1.4718 | 63.12 | 8 | 117.6 | 2.3 | 55.0 | 6.5 |
| 4 7 3 | 1.4704 | 63.18 | 8 | 183.7 | 5.6 | 65.7 | 9.2 |
| 4 1 7 | 1.4688 | 63.26 | 8 | 173.6 | 5.0 | 61.2 | 8.0 |
| 3 5 8 | 1.4623 | 63.58 | 8 | 107.3 | 1.9 | 46.5 | 4.6 |
| 1 2 11 | 1.4562 | 63.87 | 8 | 364.4 | 21.4 | 141.1 | 42.0 |
| 5 3 2 | 1.4408 | 64.64 | 8 | 106.9 | 1.8 | 42.8 | 3.8 |
| 2 4 10 | 1.4375 | 64.81 | 8 | 237.0 | 8.8 | 96.6 | 19.2 |
| 5 2 3 | 1.4361 | 64.87 | 8 | 189.2 | 5.6 | 69.8 | 10.0 |
| 4 8 2 | 1.4292 | 65.23 | 8 | 171.0 | 4.5 | 56.3 | 6.5 |
| 5 4 1 | 1.4258 | 65.40 | 8 | 74.9 | 0.9 | 33.8 | 2.3 |
| 0 12 4 | 1.4232 | 65.54 | 4 | 184.9 | 2.6 | 76.5 | 5.9 |
| 1 10 7 | 1.4159 | 65.92 | 8 | 224.7 | 7.6 | 77.3 | 12.0 |
| 5 1 4 | 1.4123 | 66.11 | 8 | 172.0 | 4.4 | 60.4 | 7.3 |
| 3 4 9 | 1.4106 | 66.20 | 8 | 142.6 | 3.0 | 35.1 | 2.5 |
| 2 10 6 | 1.4084 | 66.31 | 8 | 273.9 | 11.1 | 117.9 | 27.8 |
| 2 12 0 | 1.4063 | 66.42 | 4 | 82.6 | 0.5 | 54.7 | 3.0 |
| 1 8 9 | 1.4046 | 66.52 | 8 | 206.0 | 6.3 | 100.6 | 20.1 |
| 1 11 6 | 1.3937 | 67.10 | 8 | 139.7 | 2.8 | 41.3 | 3.3 |
| 4 0 8 | 1.3931 | 67.14 | 4 | 284.1 | 5.8 | 112.1 | 12.3 |
| 2 12 2 | 1.3864 | 67.50 | 8 | 52.7 | 0.4 | 50.4 | 5.0 |
| 4 6 6 | 1.3843 | 67.62 | 8 | 161.0 | 3.7 | 58.5 | 6.7 |
| 3 11 0 | 1.3813 | 67.79 | 4 | 124.2 | 1.1 | 62.1 | 3.7 |
| 0 0 12 | 1.3789 | 67.92 | 2 | 128.9 | 0.6 | 80.8 | 3.2 |
| 5 5 2 | 1.3735 | 68.23 | 8 | 186.0 | 4.8 | 60.5 | 7.0 |
| 0 10 8 | 1.3659 | 68.66 | 4 | 90.2 | 0.6 | 58.5 | 3.3 |
| 3 11 2 | 1.3625 | 68.86 | 8 | 96.2 | 1.3 | 44.2 | 3.7 |
| 3 7 8 | 1.3606 | 68.97 | 8 | 94.1 | 1.2 | 42.6 | 3.4 |
| 1 12 5 | 1.3556 | 69.25 | 8 | 161.6 | 3.5 | 42.4 | 3.4 |

### Limits

As a test, six supercells were drawn from the harmonic phonons' own distribution of displacements, with zero-point motion. This is the rms force that the harmonic constants miss in them, as a share of the whole, at the first of 100, 300 and 600 K where it passes 40%. The test's supercell is smaller than the phonons', and has harmonic constants of its own. A large share need not shift an element's mean frequency much.

| T (K) | All atoms of S16 | Cl | Ge | Sr |
| --- | --- | --- | --- | --- |
| 600 | 52% | 66% | 35% | 51% |

Texture, absorption, anomalous scattering and diffuse scattering are left out. In S16 52% of the rms force at 600 K isn't harmonic, so its values at that temperature and above are rough. No separate long-range electric term is added to the phonons, so the splitting of longitudinal from transverse optical modes is missing at Γ and rough near it.

## Local structure and the atoms' vibrations of polymorph S16

The phonons here are calculated in the learned interatomic potential that was used for the structure search.

Total scattering and X-ray absorption fine structure see distances between atoms, blurred by vibration. Neighbours tend to move together, so the blur is less than their separate motions would give. For two atoms joined by the unit vector d, the mean square relative displacement is σ² = d·U₁·d + d·U₂·d − 2⟨(d·u₁)(d·u₂)⟩, where U is an atom's own mean square displacement and the last term is summed over all the phonons with their phases.

### Polymorph S16

The phonons are the learned potential's, from a supercell of 1440 atoms and a mesh of 12×6×6 wave vectors. Distances are those of its static structure, with no thermal expansion.

#### Near contacts

Each row is a set of contacts that symmetry makes equal, in the first shell of its two elements. Two elements are listed if their shortest distance is within 1.25 times the larger of their nearest-neighbour distances. A shell ends at the widest gap in their distances that begins within 1.35 times the shortest. σ² is in Å². The last column is the share of the two atoms' separate motion at 300 K that their moving together removes.

| Pair | Length (Å) | In the primitive cell | σ² at 20 K | σ² at 100 K | σ² at 200 K | σ² at 300 K | σ² at 450 K | σ² at 600 K | Correlation |
| --- | --- | --- | --- | --- | --- | --- | --- | --- | --- |
| Cl–Cl | 3.448 | 4 | 0.0057 | 0.0073 | 0.0115 | 0.0164 | 0.0240 | 0.0316 | 44% |
| Cl–Cl | 3.512 | 2 | 0.0071 | 0.0101 | 0.0170 | 0.0245 | 0.0362 | 0.0479 | 55% |
| Cl–Cl | 3.947 | 4 | 0.0113 | 0.0224 | 0.0416 | 0.0615 | 0.0916 | 0.1218 | 34% |
| Cl–Cl | 4.480 | 2 | 0.0116 | 0.0236 | 0.0439 | 0.0649 | 0.0967 | 0.1286 | 5% |
| Sr–Cl | 3.004 | 4 | 0.0043 | 0.0056 | 0.0091 | 0.0130 | 0.0191 | 0.0252 | 48% |
| Sr–Cl | 3.009 | 4 | 0.0043 | 0.0059 | 0.0096 | 0.0137 | 0.0201 | 0.0266 | 52% |
| Sr–Cl | 3.010 | 4 | 0.0042 | 0.0054 | 0.0087 | 0.0124 | 0.0182 | 0.0241 | 43% |
| Sr–Cl | 3.040 | 4 | 0.0047 | 0.0064 | 0.0106 | 0.0152 | 0.0223 | 0.0296 | 41% |
| Sr–Cl | 3.046 | 4 | 0.0047 | 0.0065 | 0.0107 | 0.0154 | 0.0227 | 0.0301 | 43% |
| Sr–Cl | 3.050 | 4 | 0.0049 | 0.0071 | 0.0121 | 0.0175 | 0.0257 | 0.0341 | 38% |
| Sr–Cl | 3.138 | 4 | 0.0060 | 0.0099 | 0.0176 | 0.0257 | 0.0381 | 0.0506 | 31% |
| Sr–Cl | 3.169 | 4 | 0.0063 | 0.0110 | 0.0197 | 0.0289 | 0.0429 | 0.0570 | 20% |
| Sr–Cl | 3.177 | 4 | 0.0056 | 0.0090 | 0.0157 | 0.0229 | 0.0339 | 0.0449 | 28% |
| Sr–Cl | 3.316 | 4 | 0.0086 | 0.0179 | 0.0336 | 0.0497 | 0.0741 | 0.0986 | 9% |
| Sr–Cl | 3.337 | 4 | 0.0087 | 0.0193 | 0.0363 | 0.0538 | 0.0802 | 0.1068 | 1% |
| Sr–Cl | 3.365 | 4 | 0.0107 | 0.0261 | 0.0498 | 0.0740 | 0.1106 | 0.1473 | −8% |
| Sr–Ge | 3.125 | 4 | 0.0029 | 0.0040 | 0.0065 | 0.0094 | 0.0137 | 0.0182 | 56% |
| Sr–Ge | 3.130 | 4 | 0.0029 | 0.0039 | 0.0064 | 0.0092 | 0.0135 | 0.0178 | 50% |
| Sr–Ge | 3.145 | 4 | 0.0031 | 0.0042 | 0.0070 | 0.0101 | 0.0148 | 0.0197 | 55% |
| Sr–Ge | 3.161 | 4 | 0.0030 | 0.0042 | 0.0070 | 0.0101 | 0.0148 | 0.0196 | 49% |
| Sr–Ge | 3.224 | 4 | 0.0035 | 0.0054 | 0.0093 | 0.0136 | 0.0201 | 0.0267 | 50% |
| Sr–Ge | 3.228 | 4 | 0.0034 | 0.0052 | 0.0090 | 0.0130 | 0.0193 | 0.0256 | 47% |
| Sr–Ge | 3.238 | 4 | 0.0035 | 0.0052 | 0.0089 | 0.0130 | 0.0192 | 0.0255 | 49% |
| Sr–Ge | 3.292 | 4 | 0.0036 | 0.0059 | 0.0104 | 0.0152 | 0.0225 | 0.0299 | 38% |
| Sr–Ge | 3.321 | 4 | 0.0036 | 0.0057 | 0.0100 | 0.0146 | 0.0216 | 0.0287 | 37% |
| Sr–Ge | 3.321 | 4 | 0.0043 | 0.0080 | 0.0145 | 0.0213 | 0.0317 | 0.0421 | 44% |
| Sr–Ge | 3.332 | 4 | 0.0038 | 0.0063 | 0.0112 | 0.0163 | 0.0242 | 0.0322 | 32% |
| Sr–Ge | 3.342 | 4 | 0.0039 | 0.0064 | 0.0114 | 0.0167 | 0.0247 | 0.0329 | 37% |
| Sr–Ge | 3.361 | 4 | 0.0038 | 0.0062 | 0.0109 | 0.0160 | 0.0237 | 0.0315 | 34% |
| Sr–Ge | 3.396 | 4 | 0.0039 | 0.0067 | 0.0120 | 0.0175 | 0.0260 | 0.0345 | 30% |
| Sr–Ge | 3.431 | 4 | 0.0043 | 0.0079 | 0.0145 | 0.0213 | 0.0316 | 0.0420 | 21% |
| Sr–Ge | 3.509 | 4 | 0.0058 | 0.0134 | 0.0253 | 0.0376 | 0.0561 | 0.0746 | 15% |
| Sr–Sr | 3.555 | 4 | 0.0031 | 0.0046 | 0.0080 | 0.0116 | 0.0171 | 0.0227 | 53% |
| Sr–Sr | 3.660 | 4 | 0.0032 | 0.0049 | 0.0085 | 0.0124 | 0.0184 | 0.0244 | 50% |
| Sr–Sr | 3.690 | 4 | 0.0034 | 0.0053 | 0.0094 | 0.0137 | 0.0203 | 0.0270 | 58% |
| Sr–Sr | 3.703 | 4 | 0.0035 | 0.0057 | 0.0101 | 0.0148 | 0.0219 | 0.0291 | 58% |
| Sr–Sr | 3.718 | 4 | 0.0033 | 0.0053 | 0.0092 | 0.0134 | 0.0199 | 0.0264 | 50% |
| Sr–Sr | 3.737 | 4 | 0.0031 | 0.0047 | 0.0081 | 0.0117 | 0.0173 | 0.0230 | 45% |
| Sr–Sr | 3.745 | 4 | 0.0031 | 0.0046 | 0.0080 | 0.0116 | 0.0172 | 0.0228 | 45% |
| Sr–Sr | 3.839 | 4 | 0.0036 | 0.0061 | 0.0109 | 0.0160 | 0.0237 | 0.0315 | 47% |
| Sr–Sr | 3.914 | 2 | 0.0037 | 0.0063 | 0.0114 | 0.0167 | 0.0248 | 0.0329 | 52% |
| Sr–Sr | 3.950 | 4 | 0.0037 | 0.0064 | 0.0114 | 0.0167 | 0.0249 | 0.0330 | 41% |
| Sr–Sr | 4.010 | 4 | 0.0036 | 0.0061 | 0.0108 | 0.0158 | 0.0235 | 0.0312 | 38% |
| Sr–Sr | 4.139 | 4 | 0.0037 | 0.0062 | 0.0112 | 0.0164 | 0.0243 | 0.0323 | 39% |
| Sr–Sr | 4.146 | 4 | 0.0042 | 0.0080 | 0.0148 | 0.0218 | 0.0324 | 0.0431 | 34% |
| Sr–Sr | 4.231 | 4 | 0.0046 | 0.0097 | 0.0181 | 0.0267 | 0.0398 | 0.0530 | 34% |
| Sr–Sr | 4.234 | 4 | 0.0038 | 0.0065 | 0.0117 | 0.0171 | 0.0254 | 0.0338 | 36% |
| Sr–Sr | 4.239 | 4 | 0.0046 | 0.0095 | 0.0178 | 0.0263 | 0.0392 | 0.0521 | 30% |
| Sr–Sr | 4.240 | 4 | 0.0040 | 0.0075 | 0.0137 | 0.0201 | 0.0299 | 0.0397 | 32% |

Where a shell is narrow, a measurement sees its thermal σ² and the static variance of its lengths added together. By kind, and split at any gap of over 0.2 Å, these are:

| Pair | Contacts in the primitive cell | Mean length (Å) | Static variance (Å²) | Thermal σ² at 20 K (Å²) | At 300 K | Range of lengths (Å) | Range of σ² at 300 K |
| --- | --- | --- | --- | --- | --- | --- | --- |
| Cl–Cl from 3.45 Å | 6 | 3.469 | 0.0009 | 0.0062 | 0.0191 | 3.448 to 3.512 | 0.0164 to 0.0245 |
| Cl–Cl from 3.95 Å | 4 | 3.947 | 0.0000 | 0.0113 | 0.0615 | 3.947 to 3.947 | 0.0615 to 0.0615 |
| Cl–Cl from 4.48 Å | 2 | 4.480 | 0.0000 | 0.0116 | 0.0649 | 4.480 to 4.480 | 0.0649 to 0.0649 |
| Sr–Cl | 48 | 3.138 | 0.0168 | 0.0061 | 0.0285 | 3.004 to 3.365 | 0.0124 to 0.0740 |
| Sr–Ge | 64 | 3.285 | 0.0120 | 0.0037 | 0.0159 | 3.125 to 3.509 | 0.0092 to 0.0376 |
| Sr–Sr | 66 | 3.927 | 0.0557 | 0.0036 | 0.0166 | 3.555 to 4.240 | 0.0116 to 0.0267 |

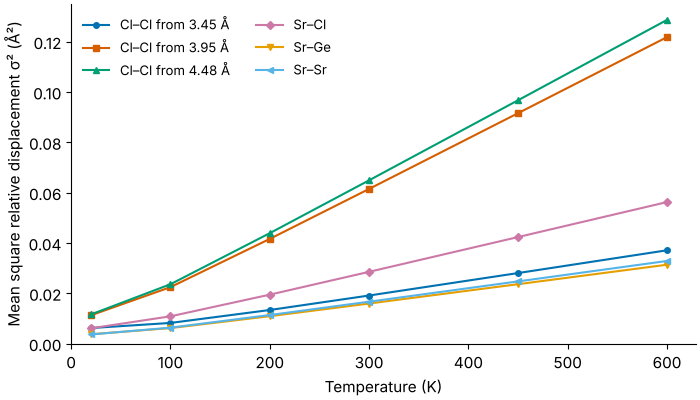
The mean σ² of each kind of near contact in S16. A stiff bond has a small value that rises slowly.

#### Pair distribution

Every pair within 13.5 Å adds a Gaussian of variance σ² at its distance. With ρᵢⱼ(r) the pairs of two elements per Å and per atom, each counted from both of its atoms, ρ the atoms per Å³ and w an element's weight, G(r) = Σ wᵢ·wⱼ·ρᵢⱼ(r)/(⟨w⟩²·r) − 4πr·ρ. Here ρ = 1/30.658. For X-rays w is taken as the atomic number, and for neutrons it is the natural element's scattering length in pymatgen's table. At 300 K, in 1/Å²:

| r (Å) | X-rays | neutrons |
| --- | --- | --- |
| 1.20 | −0.49 | −0.49 |
| 1.30 | −0.53 | −0.53 |
| 1.40 | −0.57 | −0.57 |
| 1.50 | −0.61 | −0.61 |
| 1.60 | −0.66 | −0.66 |
| 1.70 | −0.70 | −0.70 |
| 1.80 | −0.74 | −0.74 |
| 1.90 | −0.78 | −0.78 |
| 2.00 | −0.82 | −0.82 |
| 2.10 | −0.86 | −0.86 |
| 2.20 | −0.90 | −0.90 |
| 2.30 | −0.94 | −0.94 |
| 2.40 | −0.98 | −0.98 |
| 2.50 | −1.02 | −1.02 |
| 2.60 | −1.06 | −1.06 |
| 2.70 | −1.07 | −1.04 |
| 2.80 | −0.92 | −0.76 |
| 2.90 | −0.38 | 0.11 |
| 3.00 | 0.70 | 1.42 |
| 3.10 | 2.04 | 2.46 |
| 3.20 | 2.57 | 2.56 |
| 3.30 | 2.11 | 2.02 |
| 3.40 | 1.29 | 1.30 |
| 3.50 | 0.65 | 0.59 |
| 3.60 | 0.66 | 0.24 |
| 3.70 | 0.84 | 0.10 |
| 3.80 | 0.44 | −0.22 |
| 3.90 | −0.07 | −0.50 |
| 4.00 | −0.10 | −0.40 |
| 4.10 | 0.16 | −0.12 |
| 4.20 | 0.30 | −0.02 |
| 4.30 | 0.13 | −0.14 |
| 4.40 | −0.12 | −0.19 |
| 4.50 | −0.26 | −0.08 |
| 4.60 | −0.36 | −0.08 |
| 4.70 | −0.51 | −0.28 |
| 4.80 | −0.67 | −0.49 |
| 4.90 | −0.77 | −0.55 |
| 5.00 | −0.81 | −0.55 |
| 5.10 | −0.91 | −0.67 |
| 5.20 | −1.07 | −0.86 |
| 5.30 | −1.17 | −0.99 |
| 5.40 | −1.18 | −0.98 |
| 5.50 | −1.13 | −0.85 |
| 5.60 | −1.03 | −0.64 |
| 5.70 | −0.79 | −0.35 |
| 5.80 | −0.17 | 0.13 |
| 5.90 | 0.97 | 0.95 |
| 6.00 | 2.20 | 1.88 |
| 6.10 | 2.77 | 2.36 |
| 6.20 | 2.40 | 2.13 |
| 6.30 | 1.58 | 1.54 |
| 6.40 | 0.98 | 1.08 |
| 6.50 | 0.80 | 0.89 |
| 6.60 | 0.65 | 0.65 |
| 6.70 | 0.15 | 0.05 |
| 6.80 | −0.59 | −0.72 |
| 6.90 | −1.19 | −1.29 |
| 7.00 | −1.43 | −1.51 |
| 7.10 | −1.27 | −1.40 |
| 7.20 | −0.83 | −1.09 |
| 7.30 | −0.39 | −0.77 |
| 7.40 | −0.14 | −0.57 |
| 7.50 | −0.19 | −0.51 |
| 7.60 | −0.44 | −0.60 |
| 7.70 | −0.66 | −0.73 |
| 7.80 | −0.75 | −0.75 |
| 7.90 | −0.67 | −0.56 |
| 8.00 | −0.46 | −0.20 |

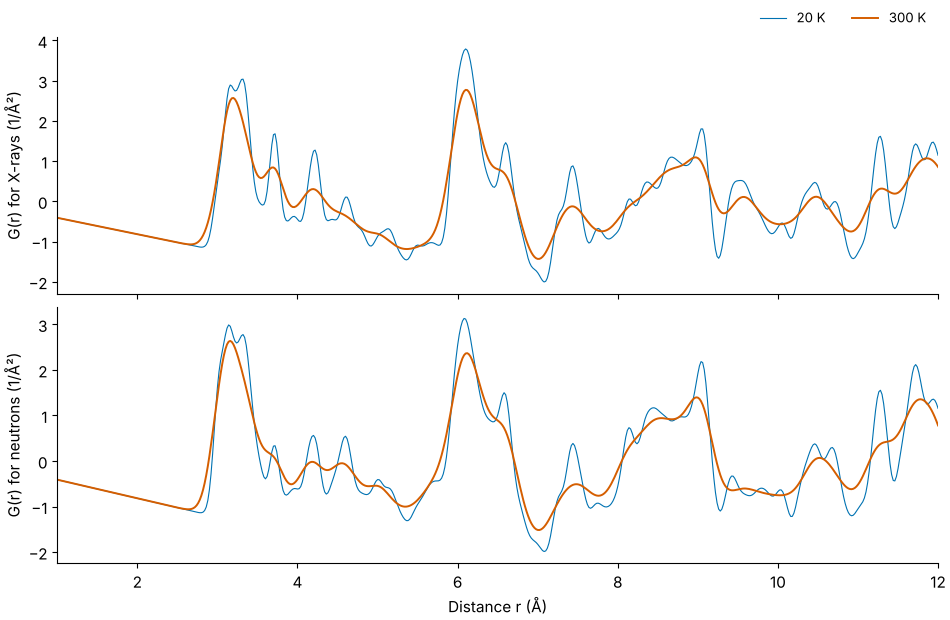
The reduced pair distribution function of S16 at 20 and 300 K, weighted for X-rays and for neutrons. The peaks' widths come from harmonic vibration alone, with no instrument's blur.

#### Kinetic energies and isotopes

An atom's kinetic energy K is half of its share of every mode's energy, and its mean force constant is its mass times its mean square angular frequency. K exceeds the classical 3kT/2 by an amount that, when hot, goes as the force constant over the mass, so among one element's sites the stiffest draws the heavy isotopes most. Modes too soft to count elsewhere are given their classical energy here. For a nominal isotope one unit heavier than the element's mean mass m, whether or not it has one, ln β = (K/kT − 3/2)/(m + 1), to first order in the mass. For the first site below at 300 K that is (40.126/25.852 − 1.5)/(35.45 + 1) = 1.43×10⁻³. Between two phases at equilibrium the difference of their 1000 ln β is the vibrational part of the fractionation, per thousand. In the heaviest elements the nucleus's size matters more.

| Element | Atoms | Nearest neighbour (Å) | K at 20 K (meV) | K at 300 K | K at 600 K | Force constant (N/m) | 1000 ln β at 300 K | At 600 K |
| --- | --- | --- | --- | --- | --- | --- | --- | --- |
| Cl | 4 | 3.004 | 11.778 | 40.126 | 78.235 | 38 | 1.43 | 0.36 |
| Cl | 4 | 3.010 | 12.407 | 40.215 | 78.280 | 41 | 1.52 | 0.38 |
| Ge | 4 | 3.125 | 11.403 | 39.974 | 78.158 | 69 | 0.63 | 0.16 |
| Ge | 4 | 3.145 | 11.390 | 39.961 | 78.151 | 69 | 0.62 | 0.16 |
| Sr | 4 | 3.050 | 8.726 | 39.519 | 77.928 | 52 | 0.32 | 0.08 |
| Sr | 4 | 3.004 | 9.408 | 39.659 | 77.999 | 62 | 0.38 | 0.10 |
| Sr | 4 | 3.040 | 9.606 | 39.669 | 78.004 | 62 | 0.39 | 0.10 |
| Sr | 2 | 3.138 | 9.713 | 39.662 | 78.000 | 62 | 0.39 | 0.10 |
| Sr | 2 | 3.177 | 9.811 | 39.686 | 78.012 | 63 | 0.40 | 0.10 |
| Sr | 4 | 3.009 | 10.019 | 39.733 | 78.036 | 67 | 0.42 | 0.10 |

### Limits

As a test, six supercells were drawn from the harmonic phonons' own distribution of displacements, with zero-point motion. This is the rms force that the harmonic constants miss in them, as a share of the whole, at the first of 100, 300 and 600 K where it passes 40%. The test's supercell is smaller than the phonons', and has harmonic constants of its own. A large share need not shift an element's mean frequency much.

| T (K) | All atoms of S16 | Cl | Ge | Sr |
| --- | --- | --- | --- | --- |
| 600 | 52% | 66% | 35% | 51% |

The motion is harmonic, so the peaks are symmetric. These values have no error bar of their own. In S16 52% of the rms force at 600 K isn't harmonic, so its values at that temperature and above are rough. No separate long-range electric term is added to the phonons, so the splitting of longitudinal from transverse optical modes is missing at Γ and rough near it. A shell ends at the widest gap in its distances that begins within 1.35 times the shortest. For loose contacts a small change of structure can move that end far, so their counts and means can't be compared between polymorphs. The Cl–Cl contacts stop at 4.480 Å, and the next is at 5.761 Å.

## Optical properties of Sr5Ge2Cl2 in polymorph S16

It is one ordered structure, in space group Iba2.

#### Set-up

The cell has 36 atoms, and these vectors in Å, which fix the axes x, y and z and all fractional coordinates: a₁ = (7.4541, 0.0000, 0.0000); a₂ = (-3.7270, 9.0422, 8.2263); a₃ = (3.7270, -9.0422, 8.2263). The ground state is that of r²SCAN+rVV10 in VASP, at 600 eV on a 3×2×2 mesh, with 368 valence electrons.

```
       N       E                     dE             d eps       ncg     rms          rms(c)
DAV:   1    -0.594897085725E+03   -0.59490E+03   -0.12487E+01  2732   0.136E+01    0.606E+01
DAV:   2    -0.594721964969E+03    0.17512E+00   -0.90732E-01  3720   0.530E+00    0.343E+01
DAV:   3    -0.594714056090E+03    0.79089E-02   -0.73459E-01  3452   0.267E+00    0.514E+00
DAV:   4    -0.594695769710E+03    0.18286E-01   -0.18385E-01  3816   0.203E+00    0.380E+00
DAV:   5    -0.594698391452E+03   -0.26217E-02   -0.20053E-02  4328   0.382E-01    0.848E-01
DAV:   6    -0.594698225232E+03    0.16622E-03   -0.87175E-04  3408   0.144E-01    0.460E-01
DAV:   7    -0.594698111598E+03    0.11363E-03   -0.11402E-04  3126   0.500E-02    0.207E-01
DAV:   8    -0.594698098892E+03    0.12706E-04   -0.45776E-05  2144   0.265E-02    0.598E-02
DAV:   9    -0.594698088571E+03    0.10321E-04   -0.53571E-06  1682   0.134E-02
   1 F= -.59469809E+03 E0= -.59469809E+03  d E =-.498242E-22
```

Its density was then held while many empty bands were found on other meshes. ε₂ is the sum of the squared dipoles of all the vertical transitions at each energy, broadened by Gaussians of 0.1 eV, since tetrahedra need too much memory in so large a cell. This treats electrons and holes as independent, so it has no excitons, no local fields and no transitions that need a phonon. These are the optical run's main settings.

```
ENCUT = 600
NBANDS = 492
ISMEAR = 0
SIGMA = 0.1
METAGGA = R2SCAN
LUSE_VDW = True
BPARAM = 11.95
CPARAM = 0.0093
ICHARG = 11
LOPTICS = True
OMEGAMAX = 120
NEDOS = 12001
CSHIFT = 1e-06
```

#### Convergence

Both meshes are moved off Γ by half a step, along each axis that has more than one point. A point that lies right on a light band's edge gives that edge too much weight, and here the edge is at Γ.

On the 4×2×2 mesh VASP's real part begins with the static tensor:

```
  frequency dependent      REAL DIELECTRIC FUNCTION (independent particle, no local field effects) density-density
     E(ev)        X           Y           Z
    0.000000   11.171276    9.978114   10.037144
```

On the 6×3×3 mesh VASP's real part begins with the static tensor:

```
  frequency dependent      REAL DIELECTRIC FUNCTION (independent particle, no local field effects) density-density
     E(ev)        X           Y           Z
    0.000000   11.822202   10.127410   10.069275
```

| Mesh | Distinct points | Bands | Complete to (eV) | Least direct gap (eV) | ε₁(0) along x | Along y | Along z | Mean |
| --- | --- | --- | --- | --- | --- | --- | --- | --- |
| 4×2×2 | 6 | 496 | 19.02 | 1.056 | 11.158 | 9.970 | 10.029 | 10.386 |
| 6×3×3 | 18 | 496 | 18.94 | 0.916 | 11.810 | 10.119 | 10.060 | 10.663 |

A run is complete up to its top band's lowest level, measured from the valence top. VASP rounds the number of bands up to suit its processors, so two meshes can have unlike numbers. The finer mesh is the one used from here on. As a check, the static limit was also summed directly from the dipoles at the mesh's points, as ε = 1 + (8π e²/V) Σ w r²/ΔE, where r² is the squared dipole as a mean over x, y and z, with e² = 14.400 eV Å, V = 1108.93 Å³ and w each point's weight with its spins. That gives 10.661, against 10.673 from VASP. Up to 16 eV, where both runs are complete, this sum is 10.055 on the coarser mesh and 10.331 on the finer. The table shows how this sum and the oscillator strengths build up with the transitions' energy.

| Up to (eV) | ε₁(0) so far | Electrons' worth of strength |
| --- | --- | --- |
| 1 | 1.187 | 0.14 |
| 2 | 4.614 | 7.32 |
| 3 | 7.099 | 19.13 |
| 4 | 8.260 | 30.29 |
| 5 | 8.920 | 40.88 |
| 6 | 9.335 | 50.89 |
| 7 | 9.585 | 59.29 |
| 8 | 9.759 | 67.16 |
| 10 | 10.040 | 85.29 |
| 12 | 10.206 | 101.08 |
| 14 | 10.281 | 111.17 |
| 16 | 10.331 | 120.09 |
| 18 | 10.358 | 126.45 |
| 20 | 10.388 | 135.34 |
| 22 | 10.467 | 163.31 |
| 24 | 10.550 | 198.99 |
| 26 | 10.608 | 227.44 |
| 28 | 10.631 | 241.08 |
| 30 | 10.643 | 249.27 |
| all | 10.661 | 265.49 |

A complete set of bands would give about the cell's 368 electrons, so 103 are missing, all in transitions above 18.94 eV. One electron's strength at the energy ΔE adds (4π e² ħ²/mV)/ΔE² = 1.24 eV²/ΔE² to the static permittivity. So the permittivity here is too low, by at most 103 × 1.24/18.94² = 0.36, and by less as far as those transitions lie higher.

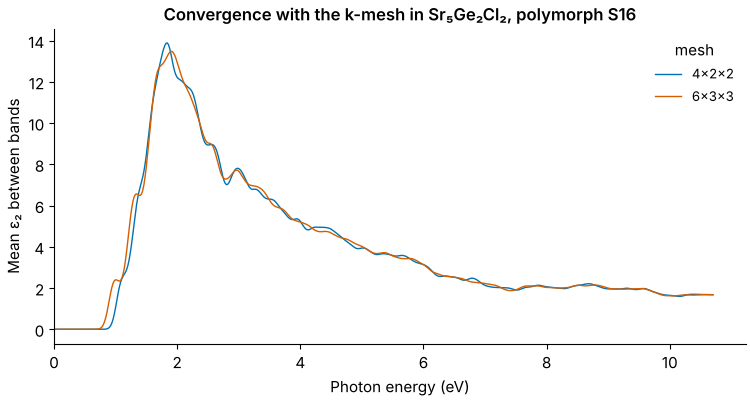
The mean ε₂ of transitions between bands on each k-mesh, as calculated, with no shift and no further smoothing.

#### The gap

The band edges were sought on the finer mesh and in a further run at the held density, at Γ and at the band edges' own points. These are VASP's levels in eV round the gap, where the edges and the least direct gap lie.

```
 k-point     2 :       0.0000    0.5000    0.5000
  band No.  band energies     occupation
    183       3.8665      2.00000
    184       4.1610      2.00000
    185       5.0469      0.00000
    186       5.0556      0.00000
 k-point     3 :       0.0000    0.0000    0.0000
  band No.  band energies     occupation
    183       4.0350      2.00000
    184       4.0633      2.00000
    185       4.7685      0.00000
    186       5.1061      0.00000
```

So r²SCAN+rVV10 has the valence top at (0, 0.5, 0.5) and the conduction bottom at Γ, and its gap is 4.7685 − 4.1610 = 0.608 eV. The least direct gap is 0.705 eV, at Γ.

A semilocal functional tends to make gaps too narrow, so the levels were calculated again in the hybrid HSE06. A gap needs fewer k-points than a spectrum does. It was run at 500 eV on a 3×2×2 mesh, with the band edges' own points added at no weight where the mesh lacks them. r²SCAN was run first with the same settings and no rVV10, to give the starting orbitals and a gap to compare with.

```
 k-point     5 :       0.0000    0.5000    0.5000
  band No.  band energies     occupation
    183       3.9007      2.00000
    184       4.1940      2.00000
    185       5.1029      0.00000
    186       5.1137      0.00000
 k-point     1 :       0.0000    0.0000    0.0000
  band No.  band energies     occupation
    183       4.0704      2.00000
    184       4.0918      2.00000
    185       4.8374      0.00000
    186       5.1571      0.00000
```

Its gap is 4.8374 − 4.1940 = 0.643 eV, and its least direct gap among these few points 0.746 eV. The hybrid then took these settings and cycles.

```
ENCUT = 500
NBANDS = 224
GGA = PE
LHFCALC = True
HFSCREEN = 0.20787
PRECFOCK = Fast
```

```
       N       E                     dE             d eps       ncg     rms          rms(c)
DAV:   1    -0.245514908811E+03   -0.24551E+03   -0.70493E+00  3016   0.959E+00    0.240E+01
DAV:   2    -0.245601642460E+03   -0.86734E-01   -0.65474E-01  3848   0.244E+00    0.367E+01
DAV:   3    -0.245586178608E+03    0.15464E-01   -0.50081E-02  3944   0.614E-01    0.317E+01
DAV:   4    -0.245579574803E+03    0.66038E-02   -0.16779E-02  2712   0.349E-01    0.240E+01
DAV:   5    -0.245578505096E+03    0.10697E-02   -0.93253E-03  2608   0.289E-01    0.182E+01
DAV:   6    -0.245578439459E+03    0.65636E-04   -0.24233E-03  1992   0.197E-01    0.136E+01
DAV:   7    -0.245578430752E+03    0.87071E-05   -0.80923E-04  1656   0.155E-01
   1 F= -.24557843E+03 E0= -.24557843E+03  d E =-.240616E-14
```

These are its levels at every point that was run.

```
 k-point     1 :       0.0000    0.0000    0.0000
  band No.  band energies     occupation
    183       3.9125      2.00000
    184       3.9344      2.00000
    185       4.8083      0.00000
    186       5.2496      0.00000
 k-point     2 :       0.3333    0.0000    0.0000
  band No.  band energies     occupation
    183       3.6865      2.00000
    184       3.7869      2.00000
    185       5.4198      0.00000
    186       5.5302      0.00000
 k-point     3 :       0.0000    0.5000    0.0000
  band No.  band energies     occupation
    183       3.9235      2.00000
    184       3.9235      2.00000
    185       5.2701      0.00000
    186       5.2701      0.00000
 k-point     4 :       0.3333    0.5000    0.0000
  band No.  band energies     occupation
    183       3.6998      2.00000
    184       3.7400      2.00000
    185       5.4574      0.00000
    186       5.4925      0.00000
 k-point     5 :       0.0000    0.5000    0.5000
  band No.  band energies     occupation
    183       3.7281      2.00000
    184       4.0667      2.00000
    185       5.1344      0.00000
    186       5.2100      0.00000
 k-point     6 :       0.3333    0.5000    0.5000
  band No.  band energies     occupation
    183       3.7178      2.00000
    184       3.8340      2.00000
    185       5.4199      0.00000
    186       5.4747      0.00000
```

The valence top lies at (0, 0.5, 0.5) and the conduction bottom at Γ, so the gap is 4.8083 − 4.0667 = 0.742 eV. Among these points the least direct gap is 0.874 eV, at Γ. At the same settings the hybrid thus changes the gap by +0.098 eV. Those settings, with no rVV10, a lower cutoff and fewer points, take the gap from r²SCAN+rVV10's 0.608 to 0.643 eV, which no error bar here covers. Against the gap of the spectrum's own bands, HSE06's lies 0.7416 − 0.6075 = 0.1341 eV higher. Moving all their empty levels up by that puts their least direct gap at 0.705 + 0.134 = 0.84 eV.

For an error bar both were run again on a 2×1×1 mesh. First r²SCAN, then HSE06:

```
 k-point     3 :       0.0000    0.5000    0.5000
  band No.  band energies     occupation
    183       3.9068      2.00000
    184       4.1991      1.99967
    185       5.1042      0.00000
    186       5.1136      0.00000
 k-point     1 :       0.0000    0.0000    0.0000
  band No.  band energies     occupation
    183       4.0758      2.00000
    184       4.0959      2.00000
    185       4.8397      0.00000
    186       5.1576      0.00000
```

```
 k-point     3 :       0.0000    0.5000    0.5000
  band No.  band energies     occupation
    183       3.7291      2.00000
    184       4.0655      1.99528
    185       5.1391      0.00000
    186       5.2087      0.00000
 k-point     1 :       0.0000    0.0000    0.0000
  band No.  band energies     occupation
    183       3.9053      2.00000
    184       3.9297      2.00000
    185       4.8237      0.00000
    186       5.2543      0.00000
```

Here the gaps are 4.8397 − 4.1991 = 0.641 eV and 4.8237 − 4.0655 = 0.758 eV, so the hybrid's change is +0.118 eV. HSE06's gaps on the two meshes differ by |0.7416 − 0.7582| = 0.0166 eV.

Heavy atoms' orbitals make up part of the band edges, so r²SCAN was also run with spinors and spin–orbit coupling, self-consistently on a 2×1×1 mesh with the band edges' own points added. Without the coupling it gave edges that are already printed above. These are the edges with it, where each level holds one electron.

```
 k-point     3 :       0.0000    0.5000    0.5000
  band No.  band energies     occupation
    365       3.9092      1.00000
    366       3.9092      1.00000
    367       4.2020      1.00000
    368       4.2020      1.00000
    369       5.1035      0.00000
    370       5.1035      0.00000
    371       5.1136      0.00000
    372       5.1136      0.00000
 k-point     1 :       0.0000    0.0000    0.0000
  band No.  band energies     occupation
    365       4.0448      1.00000
    366       4.0448      1.00000
    367       4.1276      1.00000
    368       4.1276      1.00000
    369       4.8396      0.00000
    370       4.8396      0.00000
    371       5.1571      0.00000
    372       5.1571      0.00000
```

The gap goes from 4.8397 − 4.1991 = 0.641 eV to 4.8396 − 4.2020 = 0.638 eV, a change of -0.003 eV. Added to HSE06's gap, that gives 0.74 eV. The spectrum below leaves the coupling out.

#### Which transitions are allowed

A transition's oscillator strength along an axis is f = ΔE |r|² / (ħ²/2m), with r the dipole between its two states, read from VASP's file WAVEDER. It is added up over degenerate levels, for one spin. ħ²/2m is 3.810 eV Å². Here and below, physical constants are CODATA's. V1 is the highest filled band and C1 the lowest empty one. Here a transition counts as allowed if f reaches 0.05 along some axis, as forbidden if it stays under 0.001, and as weak in between. These are the lowest at the points of the further run, among those from at most the 11 highest filled bands to at most the 7 lowest empty ones, with r²SCAN+rVV10's own energies.

At (0.083, -0.167, 0.167):

| ΔE (eV) | From | To | r² along x, y, z (Å²) | f along x | f along y | f along z | Kind |
| --- | --- | --- | --- | --- | --- | --- | --- |
| 0.916 | V1 (Ge p 60% and Sr d 30%) | C1 (Sr d 35%, Sr s 23%, Ge s 16% and Ge p 12%) | 5.7645, 2.6014, 0.0131 | 1.3859 | 0.6254 | 0.0031 | allowed |
| 0.964 | V2 (Ge p 55% and Sr d 34%) | C1 (Sr d 35%, Sr s 23%, Ge s 16% and Ge p 12%) | 0.3631, 0.0396, 0.1205 | 0.0919 | 0.0100 | 0.0305 | allowed |
| 1.099 | V3 (Ge p 57% and Sr d 31%) | C1 (Sr d 35%, Sr s 23%, Ge s 16% and Ge p 12%) | 0.3644, 0.0458, 0.0079 | 0.1051 | 0.0132 | 0.0023 | allowed |
| 1.127 | V1 (Ge p 60% and Sr d 30%) | C2 (Sr d 81%) | 0.0020, 0.3289, 0.0197 | 0.0006 | 0.0973 | 0.0058 | allowed |
| 1.133 | V4 (Ge p 55% and Sr d 25%) | C1 (Sr d 35%, Sr s 23%, Ge s 16% and Ge p 12%) | 0.8809, 0.2891, 0.0149 | 0.2620 | 0.0860 | 0.0044 | allowed |
| 1.175 | V2 (Ge p 55% and Sr d 34%) | C2 (Sr d 81%) | 3.0828, 0.0010, 0.0288 | 0.9504 | 0.0003 | 0.0089 | allowed |
| 1.230 | V5 (Ge p 60% and Sr d 28%) | C1 (Sr d 35%, Sr s 23%, Ge s 16% and Ge p 12%) | 0.0000, 0.0051, 0.0046 | 0.0000 | 0.0017 | 0.0015 | weak |
| 1.240 | V1 (Ge p 60% and Sr d 30%) | C3 (Sr d 79%) | 0.7652, 0.3174, 0.2277 | 0.2490 | 0.1033 | 0.0741 | allowed |
| 1.288 | V2 (Ge p 55% and Sr d 34%) | C3 (Sr d 79%) | 1.9865, 0.0116, 0.0291 | 0.6714 | 0.0039 | 0.0098 | allowed |
| 1.309 | V3 (Ge p 57% and Sr d 31%) | C2 (Sr d 81%) | 0.6450, 0.0118, 0.0134 | 0.2216 | 0.0041 | 0.0046 | allowed |
| 1.344 | V4 (Ge p 55% and Sr d 25%) | C2 (Sr d 81%) | 0.0009, 0.0912, 0.1819 | 0.0003 | 0.0322 | 0.0642 | allowed |
| 1.375 | V1 (Ge p 60% and Sr d 30%) | C4 (Sr d 82%) | 0.1289, 0.1933, 1.2041 | 0.0465 | 0.0697 | 0.4345 | allowed |

At (0, 0.5, 0.5):

| ΔE (eV) | From | To | r² along x, y, z (Å²) | f along x | f along y | f along z | Kind |
| --- | --- | --- | --- | --- | --- | --- | --- |
| 0.886 | V1 (Ge p 56% and Sr d 35%) | C1 (Sr d 60% and Sr s 18%) | 0.0000, 0.0418, 0.0000 | 0.0000 | 0.0097 | 0.0000 | weak |
| 0.895 | V1 (Ge p 56% and Sr d 35%) | C2 (Sr d 74%) | 1.1517, 0.0000, 0.0000 | 0.2704 | 0.0000 | 0.0000 | allowed |
| 0.992 | V1 (Ge p 56% and Sr d 35%) | C3 (Sr d 60% and Sr s 18%) | 0.0000, 0.0000, 0.6772 | 0.0000 | 0.0000 | 0.1764 | allowed |
| 1.114 | V1 (Ge p 56% and Sr d 35%) | C4 (Sr d 83%) | 10.6990, 0.0000, 0.0000 | 3.1275 | 0.0000 | 0.0000 | allowed |
| 1.180 | V2 (Ge p 58% and Sr d 30%) | C1 (Sr d 60% and Sr s 18%) | 7.3602, 0.0000, 0.0000 | 2.2803 | 0.0000 | 0.0000 | allowed |
| 1.185 | V3 (Ge p 58% and Sr d 30%) | C1 (Sr d 60% and Sr s 18%) | 0.0000, 0.0000, 0.0000 | 0.0000 | 0.0000 | 0.0000 | forbidden |
| 1.189 | V2 (Ge p 58% and Sr d 30%) | C2 (Sr d 74%) | 0.0000, 0.1198, 0.0000 | 0.0000 | 0.0374 | 0.0000 | weak |
| 1.193 | V3 (Ge p 58% and Sr d 30%) | C2 (Sr d 74%) | 0.0000, 0.0000, 1.2808 | 0.0000 | 0.0000 | 0.4011 | allowed |
| 1.239 | V4 (Ge p 59% and Sr d 32%) | C1 (Sr d 60% and Sr s 18%) | 0.0034, 0.0000, 0.0000 | 0.0011 | 0.0000 | 0.0000 | weak |
| 1.248 | V4 (Ge p 59% and Sr d 32%) | C2 (Sr d 74%) | 0.0000, 0.0006, 0.0000 | 0.0000 | 0.0002 | 0.0000 | forbidden |
| 1.258 | V5 (Ge p 60%, Sr d 25% and Sr p 12%) | C1 (Sr d 60% and Sr s 18%) | 0.0000, 0.0000, 0.1252 | 0.0000 | 0.0000 | 0.0413 | weak |
| 1.266 | V5 (Ge p 60%, Sr d 25% and Sr p 12%) | C2 (Sr d 74%) | 0.0000, 0.0000, 0.0000 | 0.0000 | 0.0000 | 0.0000 | forbidden |

At Γ:

| ΔE (eV) | From | To | r² along x, y, z (Å²) | f along x | f along y | f along z | Kind |
| --- | --- | --- | --- | --- | --- | --- | --- |
| 0.705 | V1 (Ge p 65% and Sr d 25%) | C1 (Sr s 33%, Sr d 25% and Ge s 23%) | 0.0000, 20.4989, 0.0000 | 0.0000 | 3.7942 | 0.0000 | allowed |
| 0.734 | V2 (Ge p 57% and Sr d 34%) | C1 (Sr s 33%, Sr d 25% and Ge s 23%) | 24.6953, 0.0000, 0.0000 | 4.7544 | 0.0000 | 0.0000 | allowed |
| 0.809 | V3 (Ge p 58% and Sr d 29%) | C1 (Sr s 33%, Sr d 25% and Ge s 23%) | 0.0000, 0.4731, 0.0000 | 0.0000 | 0.1005 | 0.0000 | allowed |
| 0.839 | V4 (Ge p 57% and Sr d 31%) | C1 (Sr s 33%, Sr d 25% and Ge s 23%) | 0.0000, 0.0000, 0.0751 | 0.0000 | 0.0000 | 0.0165 | weak |
| 1.043 | V1 (Ge p 65% and Sr d 25%) | C2 (Sr d 82%) | 0.6154, 0.0000, 0.0000 | 0.1684 | 0.0000 | 0.0000 | allowed |
| 1.064 | V5 (Ge p 61%, Sr d 25% and Sr p 10%) | C1 (Sr s 33%, Sr d 25% and Ge s 23%) | 0.0000, 0.0000, 0.0000 | 0.0000 | 0.0000 | 0.0000 | forbidden |
| 1.071 | V2 (Ge p 57% and Sr d 34%) | C2 (Sr d 82%) | 0.0000, 0.6331, 0.0000 | 0.0000 | 0.1780 | 0.0000 | allowed |
| 1.147 | V3 (Ge p 58% and Sr d 29%) | C2 (Sr d 82%) | 5.8238, 0.0000, 0.0000 | 1.7526 | 0.0000 | 0.0000 | allowed |
| 1.177 | V4 (Ge p 57% and Sr d 31%) | C2 (Sr d 82%) | 0.0000, 0.0000, 0.0000 | 0.0000 | 0.0000 | 0.0000 | forbidden |
| 1.189 | V1 (Ge p 65% and Sr d 25%) | C3 (Sr d 80%) | 0.0000, 0.0000, 0.0000 | 0.0000 | 0.0000 | 0.0000 | forbidden |
| 1.217 | V2 (Ge p 57% and Sr d 34%) | C3 (Sr d 80%) | 0.0000, 0.0000, 0.9001 | 0.0000 | 0.0000 | 0.2875 | allowed |
| 1.290 | V6 (Ge p 61% and Sr d 29%) | C1 (Sr s 33%, Sr d 25% and Ge s 23%) | 0.1196, 0.0000, 0.0000 | 0.0405 | 0.0000 | 0.0000 | weak |

The lowest transition, at Γ, goes from Ge p 65% and Sr d 25% to Sr s 33%, Sr d 25% and Ge s 23%. It is allowed, with f = 3.794 along y.

#### The spectrum

These are rows of VASP's imaginary part, every 0.1 eV and then every 0.5, on the 6×3×3 mesh, from just under the gap, before any shift.

```
  frequency dependent IMAGINARY DIELECTRIC FUNCTION (independent particle, no local field effects) density-density
     E(ev)      X         Y         Z
    0.500000    0.000000    0.000000    0.000000
    0.600000    0.000060    0.000028    0.000000
    0.700000    0.012814    0.006208    0.000154
    0.800000    0.415218    0.221628    0.012927
    0.900000    2.445672    1.513143    0.192444
    1.000000    4.027197    2.548826    0.650624
    1.100000    5.092893    1.566110    0.820543
    1.200000   10.286358    1.576166    0.953162
    1.300000   13.604479    3.557204    2.074816
    1.400000   10.757430    5.027711    3.754552
    1.500000   10.239060    7.314400    6.329622
    1.600000   13.670522    8.977028   10.267832
    1.700000   15.560687   10.012906   12.564762
    1.800000   13.621663   11.491555   14.071062
    1.900000   12.576608   11.783668   15.812604
    2.000000   11.818089   12.162966   14.788867
    2.100000   10.852283   12.547761   12.812626
    2.200000   10.031094   12.492388   11.698007
    2.300000    9.600920   10.642301   11.531000
    2.400000    9.321340    9.173932   10.556559
    2.500000    9.041839    9.484089    8.652450
    2.600000    8.885693    9.707547    7.516392
    2.700000    7.730760    8.209208    6.985045
    2.800000    7.466653    7.305602    7.026454
    2.900000    7.653615    7.362635    7.734069
    3.000000    7.620681    7.222510    8.152923
    3.100000    7.305230    6.620845    7.669578
    3.200000    7.228463    6.346586    7.354859
    3.300000    7.253105    6.592147    6.931388
    3.400000    6.704243    6.516863    6.841494
    3.500000    5.946974    5.980174    6.850675
    3.600000    5.698149    5.712946    6.488430
    3.700000    5.358867    5.932268    6.265367
    3.800000    4.952852    5.886060    5.835008
    3.900000    4.697513    5.758971    5.423645
    4.000000    4.760746    5.567733    5.268582
    4.100000    4.814572    5.340555    5.100316
    4.200000    4.699746    5.024117    4.953352
    4.300000    4.472481    4.863852    4.872786
    4.400000    4.141533    5.063126    5.024266
    4.500000    3.884408    5.144315    4.977009
    4.600000    3.677878    5.059651    4.770362
    4.700000    3.514905    5.129418    4.573322
    4.800000    3.314878    5.091654    4.518187
    4.900000    3.067285    4.786287    4.556260
    5.000000    2.948483    4.691782    4.421457
    5.100000    2.754356    4.589175    4.161045
    5.200000    2.751373    4.383689    3.937882
    5.300000    2.876709    4.340210    3.846580
    5.400000    2.972534    4.149409    3.977361
    5.500000    2.811241    3.918713    3.920910
    5.600000    2.668943    3.730009    3.982472
    5.700000    2.719856    3.669064    3.904642
    5.800000    2.995373    3.571615    3.715646
    5.900000    2.936922    3.392877    3.557708
    6.000000    2.684003    3.302137    3.396313
    6.100000    2.460744    3.173648    3.067018
    6.200000    2.338458    2.910091    2.935895
    6.300000    2.226750    2.755313    2.846775
    6.400000    2.135316    2.830958    2.711964
    6.500000    2.210088    2.767702    2.582063
    6.600000    2.382811    2.676813    2.359078
    6.700000    2.396109    2.590126    2.130004
    6.800000    2.270571    2.666017    1.929944
    6.900000    2.050161    2.866200    1.853530
    7.000000    2.022343    2.840053    1.787848
    7.100000    1.925645    2.861023    1.736132
    7.200000    1.861956    2.713212    1.727895
    7.300000    1.830320    2.390589    1.632675
    7.400000    1.852456    2.181519    1.597735
    7.500000    1.917914    2.186502    1.635199
    7.600000    2.150833    2.222344    1.762043
    7.700000    2.248026    2.193905    1.854700
    7.800000    2.262108    2.129785    1.899990
    7.900000    2.304952    2.005821    1.955875
    8.000000    2.325537    1.893474    1.861310
    8.100000    2.332626    1.858139    1.877072
    8.200000    2.251087    1.768822    1.980870
    8.300000    2.201533    1.755264    2.083613
    8.400000    2.140124    1.846292    2.188247
    8.500000    2.176470    1.959192    2.264761
    8.600000    2.220397    1.992817    2.121825
    8.700000    2.167609    1.997641    2.203361
    8.800000    2.121242    1.972402    2.340080
    8.900000    2.094354    1.948028    2.214835
    9.000000    1.992914    1.856276    2.132259
    9.100000    1.911688    1.771315    2.185754
    9.200000    1.889133    1.768018    2.186971
    9.300000    1.873263    1.887279    2.088740
    9.400000    1.848985    2.027905    2.009720
    9.500000    1.783340    2.100535    2.018294
    9.600000    1.789717    2.096600    1.989834
    9.700000    1.751513    1.931493    1.895451
    9.800000    1.672711    1.771046    1.778094
    9.900000    1.584991    1.625165    1.723517
   10.000000    1.530878    1.571484    1.767831
   10.100000    1.471586    1.582978    1.816728
   10.200000    1.460966    1.642773    1.870447
   10.300000    1.451400    1.650765    1.881775
   10.400000    1.446919    1.654980    1.875354
   10.500000    1.466554    1.746161    1.806679
   10.600000    1.478066    1.785347    1.788086
   10.700000    1.469588    1.729301    1.825509
   11.000000    1.321646    1.570505    1.613955
   11.500000    1.057841    1.116247    1.368532
   12.000000    0.862221    0.869809    1.048218
   12.500000    0.794086    0.688870    0.827908
   13.000000    0.847554    0.733293    0.632974
   13.500000    0.861685    0.715752    0.597791
   14.000000    0.854208    0.726942    0.569766
   14.500000    0.701293    0.699388    0.596682
   15.000000    0.563115    0.580573    0.525889
   15.500000    0.541969    0.436372    0.526998
   16.000000    0.443723    0.437589    0.480883
   16.500000    0.438727    0.371892    0.413921
   17.000000    0.471870    0.327552    0.334846
   17.500000    0.414905    0.268384    0.288827
   18.000000    0.333243    0.236885    0.229679
   18.500000    0.253281    0.200616    0.208310
```

Every transition under 30 eV was moved up by the 0.134 eV that brings the gap to HSE06's, with its dipole kept, and ε₁ was found again. That takes the mean static permittivity from 10.66 to 10.15, with principal values from 9.62 to 11.17.

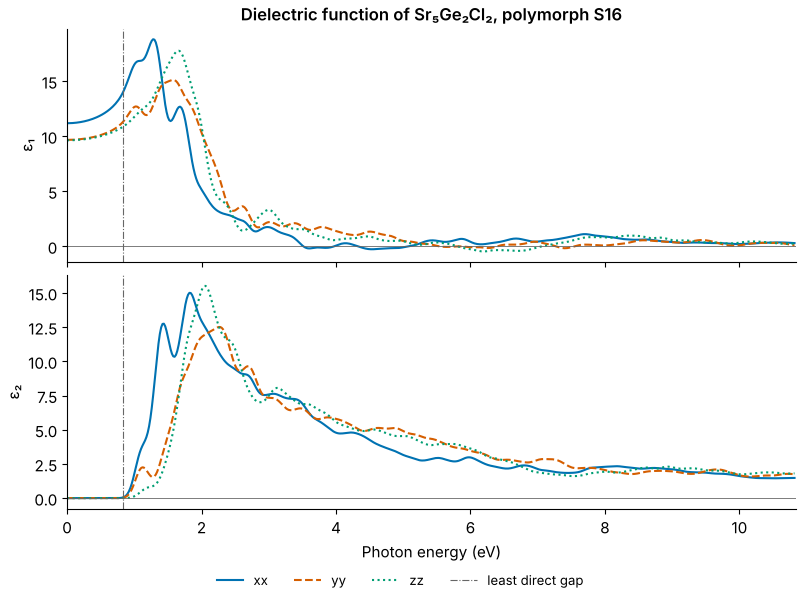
The real (top) and imaginary (bottom) diagonal parts of the dielectric tensor from independent transitions in r²SCAN+rVV10, moved up by 0.13 eV to HSE06's gap, smoothed by 0.05 eV.

The table gives the tensor that results, in the axes above, each value as a mean over 0.02 eV. The complex index is n + ik = √ε, the absorption coefficient is α = 4πk/λ, and the reflectance face on is |(√ε − 1)/(√ε + 1)|². In the table n, k and α are those of the mean of the tensor's diagonal, and R is the mean over its three principal polarisations.

| Energy (eV) | ε₁ xx | ε₁ yy | ε₁ zz | ε₂ xx | ε₂ yy | ε₂ zz | n | k | α (1/µm) | R (%) |
| --- | --- | --- | --- | --- | --- | --- | --- | --- | --- | --- |
| 0.0 | 11.17 | 9.66 | 9.62 | 0.00 | 0.00 | 0.00 | 3.186 | 0.000 | 0.00 | 27.2 |
| 0.1 | 11.20 | 9.68 | 9.64 | 0.00 | 0.00 | 0.00 | 3.189 | 0.000 | 0.00 | 27.3 |
| 0.2 | 11.27 | 9.73 | 9.68 | 0.00 | 0.00 | 0.00 | 3.198 | 0.000 | 0.00 | 27.4 |
| 0.3 | 11.41 | 9.81 | 9.75 | 0.00 | 0.00 | 0.00 | 3.213 | 0.000 | 0.00 | 27.5 |
| 0.4 | 11.61 | 9.93 | 9.86 | 0.00 | 0.00 | 0.00 | 3.235 | 0.000 | 0.00 | 27.8 |
| 0.5 | 11.88 | 10.10 | 10.00 | 0.00 | 0.00 | 0.00 | 3.265 | 0.000 | 0.00 | 28.1 |
| 0.6 | 12.26 | 10.32 | 10.18 | 0.00 | 0.00 | 0.00 | 3.304 | 0.000 | 0.00 | 28.6 |
| 0.7 | 12.78 | 10.62 | 10.42 | 0.00 | 0.00 | 0.00 | 3.358 | 0.000 | 0.00 | 29.2 |
| 0.8 | 13.56 | 11.06 | 10.72 | 0.00 | 0.00 | 0.00 | 3.432 | 0.000 | 0.00 | 30.0 |
| 0.9 | 14.91 | 11.82 | 11.14 | 0.15 | 0.08 | 0.00 | 3.553 | 0.011 | 0.10 | 31.3 |
| 1.0 | 16.76 | 12.86 | 11.75 | 1.65 | 1.00 | 0.09 | 3.716 | 0.123 | 1.25 | 33.0 |
| 1.1 | 16.74 | 12.37 | 12.39 | 3.85 | 2.48 | 0.49 | 3.732 | 0.305 | 3.40 | 33.5 |
| 1.2 | 17.56 | 11.67 | 12.80 | 4.32 | 1.88 | 0.82 | 3.756 | 0.312 | 3.80 | 33.6 |
| 1.3 | 19.53 | 13.09 | 13.66 | 8.28 | 1.32 | 0.84 | 3.952 | 0.440 | 5.80 | 35.8 |
| 1.4 | 15.76 | 14.75 | 15.19 | 13.39 | 2.83 | 1.59 | 3.974 | 0.747 | 10.60 | 37.9 |
| 1.5 | 10.96 | 14.90 | 16.46 | 11.83 | 4.58 | 3.16 | 3.850 | 0.848 | 12.88 | 37.7 |
| 1.6 | 11.92 | 15.31 | 17.59 | 9.72 | 6.38 | 5.30 | 3.968 | 0.899 | 14.58 | 38.2 |
| 1.7 | 13.14 | 14.20 | 17.92 | 12.27 | 8.60 | 8.88 | 4.071 | 1.218 | 20.99 | 40.3 |
| 1.8 | 10.08 | 13.13 | 15.58 | 15.46 | 9.48 | 12.05 | 3.924 | 1.571 | 28.66 | 41.6 |
| 1.9 | 6.18 | 12.18 | 13.62 | 14.31 | 11.03 | 13.30 | 3.700 | 1.740 | 33.51 | 41.7 |
| 2.0 | 5.19 | 10.24 | 11.16 | 12.86 | 11.82 | 15.47 | 3.529 | 1.896 | 38.43 | 41.7 |
| 2.1 | 4.11 | 8.83 | 7.02 | 12.14 | 12.11 | 15.48 | 3.277 | 2.021 | 43.01 | 41.6 |
| 2.2 | 3.35 | 7.43 | 4.67 | 11.13 | 12.36 | 13.45 | 3.041 | 2.024 | 45.14 | 40.7 |
| 2.3 | 2.99 | 5.56 | 4.15 | 10.28 | 12.67 | 11.89 | 2.880 | 2.016 | 47.00 | 39.8 |
| 2.4 | 2.87 | 3.39 | 3.64 | 9.70 | 11.38 | 11.62 | 2.710 | 2.011 | 48.91 | 39.1 |
| 2.5 | 2.57 | 3.15 | 2.17 | 9.46 | 9.49 | 11.06 | 2.547 | 1.964 | 49.77 | 38.0 |
| 2.6 | 2.40 | 3.83 | 1.25 | 9.00 | 9.19 | 9.24 | 2.446 | 1.869 | 49.24 | 36.6 |
| 2.7 | 1.89 | 3.03 | 1.67 | 9.12 | 9.88 | 7.81 | 2.387 | 1.872 | 51.22 | 36.3 |
| 2.8 | 1.18 | 1.61 | 2.31 | 8.12 | 8.82 | 7.08 | 2.223 | 1.801 | 51.10 | 34.7 |
| 2.9 | 1.66 | 1.86 | 3.00 | 7.48 | 7.47 | 6.96 | 2.213 | 1.650 | 48.50 | 32.3 |
| 3.0 | 1.79 | 2.27 | 3.43 | 7.57 | 7.32 | 7.44 | 2.275 | 1.636 | 49.75 | 32.2 |
| 3.1 | 1.48 | 2.06 | 2.89 | 7.67 | 7.32 | 8.16 | 2.253 | 1.713 | 53.81 | 33.4 |
| 3.2 | 1.17 | 1.73 | 2.02 | 7.39 | 6.83 | 7.89 | 2.144 | 1.719 | 55.77 | 33.2 |
| 3.3 | 1.02 | 1.98 | 1.71 | 7.25 | 6.36 | 7.45 | 2.093 | 1.677 | 56.08 | 32.4 |
| 3.4 | 0.69 | 2.16 | 1.51 | 7.28 | 6.51 | 7.05 | 2.068 | 1.679 | 57.86 | 32.5 |
| 3.5 | 0.01 | 1.81 | 1.60 | 6.97 | 6.60 | 6.83 | 2.005 | 1.696 | 60.17 | 32.9 |
| 3.6 | -0.26 | 1.42 | 1.33 | 6.17 | 6.20 | 6.91 | 1.912 | 1.681 | 61.33 | 32.7 |
| 3.7 | -0.08 | 1.61 | 0.97 | 5.75 | 5.72 | 6.57 | 1.858 | 1.618 | 60.68 | 31.3 |
| 3.8 | -0.15 | 1.82 | 0.86 | 5.47 | 5.85 | 6.33 | 1.842 | 1.597 | 61.51 | 31.1 |
| 3.9 | -0.15 | 1.58 | 0.57 | 5.09 | 5.93 | 6.03 | 1.787 | 1.589 | 62.83 | 30.9 |
| 4.0 | 0.06 | 1.39 | 0.55 | 4.74 | 5.79 | 5.54 | 1.741 | 1.538 | 62.36 | 29.8 |
| 4.1 | 0.29 | 1.19 | 0.69 | 4.72 | 5.66 | 5.32 | 1.732 | 1.510 | 62.73 | 29.0 |
| 4.2 | 0.26 | 1.06 | 0.69 | 4.81 | 5.41 | 5.17 | 1.710 | 1.500 | 63.87 | 28.8 |
| 4.3 | 0.04 | 0.98 | 0.74 | 4.76 | 5.14 | 4.98 | 1.670 | 1.484 | 64.69 | 28.6 |
| 4.4 | -0.15 | 1.18 | 0.85 | 4.56 | 4.86 | 4.88 | 1.648 | 1.446 | 64.47 | 27.9 |
| 4.5 | -0.29 | 1.38 | 0.93 | 4.25 | 4.99 | 4.97 | 1.652 | 1.434 | 65.39 | 27.9 |
| 4.6 | -0.25 | 1.23 | 0.69 | 3.96 | 5.16 | 5.03 | 1.628 | 1.448 | 67.49 | 28.2 |
| 4.7 | -0.21 | 1.04 | 0.53 | 3.75 | 5.09 | 4.83 | 1.587 | 1.436 | 68.43 | 27.9 |
| 4.8 | -0.17 | 1.00 | 0.46 | 3.57 | 5.08 | 4.65 | 1.563 | 1.419 | 69.02 | 27.5 |
| 4.9 | -0.18 | 0.72 | 0.52 | 3.40 | 5.15 | 4.51 | 1.537 | 1.417 | 70.37 | 27.5 |
| 5.0 | -0.10 | 0.44 | 0.49 | 3.14 | 4.89 | 4.56 | 1.497 | 1.401 | 71.00 | 27.1 |
| 5.1 | 0.03 | 0.45 | 0.27 | 3.00 | 4.69 | 4.50 | 1.469 | 1.382 | 71.45 | 26.6 |
| 5.2 | 0.13 | 0.32 | 0.13 | 2.81 | 4.65 | 4.25 | 1.432 | 1.363 | 71.81 | 26.2 |
| 5.3 | 0.40 | 0.22 | 0.14 | 2.72 | 4.43 | 4.02 | 1.411 | 1.319 | 70.85 | 25.0 |
| 5.4 | 0.55 | 0.20 | 0.28 | 2.84 | 4.36 | 3.83 | 1.421 | 1.293 | 70.78 | 24.3 |
| 5.5 | 0.51 | 0.02 | 0.38 | 2.97 | 4.24 | 3.94 | 1.420 | 1.308 | 72.94 | 24.8 |
| 5.6 | 0.38 | -0.06 | 0.27 | 2.88 | 4.00 | 3.94 | 1.379 | 1.307 | 74.17 | 25.0 |
| 5.7 | 0.43 | -0.06 | 0.21 | 2.71 | 3.79 | 3.96 | 1.358 | 1.284 | 74.20 | 24.4 |
| 5.8 | 0.62 | 0.01 | 0.00 | 2.66 | 3.67 | 3.95 | 1.349 | 1.269 | 74.63 | 24.1 |
| 5.9 | 0.71 | -0.04 | -0.17 | 2.90 | 3.62 | 3.78 | 1.342 | 1.279 | 76.48 | 24.5 |
| 6.0 | 0.39 | -0.09 | -0.26 | 3.02 | 3.45 | 3.62 | 1.299 | 1.295 | 78.75 | 25.3 |
| 6.1 | 0.18 | -0.06 | -0.39 | 2.78 | 3.33 | 3.47 | 1.246 | 1.282 | 79.26 | 25.4 |
| 6.2 | 0.17 | -0.14 | -0.51 | 2.53 | 3.25 | 3.18 | 1.190 | 1.255 | 78.84 | 25.2 |
| 6.3 | 0.29 | -0.17 | -0.36 | 2.36 | 2.99 | 2.93 | 1.157 | 1.192 | 76.11 | 23.7 |
| 6.4 | 0.36 | 0.00 | -0.35 | 2.27 | 2.78 | 2.90 | 1.152 | 1.151 | 74.67 | 22.6 |
| 6.5 | 0.48 | 0.16 | -0.36 | 2.16 | 2.80 | 2.74 | 1.154 | 1.112 | 73.25 | 21.5 |
| 6.6 | 0.66 | 0.14 | -0.39 | 2.17 | 2.80 | 2.65 | 1.158 | 1.097 | 73.41 | 21.2 |
| 6.7 | 0.72 | 0.16 | -0.43 | 2.33 | 2.71 | 2.44 | 1.150 | 1.083 | 73.56 | 21.2 |
| 6.8 | 0.58 | 0.22 | -0.40 | 2.41 | 2.62 | 2.22 | 1.130 | 1.069 | 73.66 | 21.0 |
| 6.9 | 0.43 | 0.40 | -0.27 | 2.33 | 2.60 | 1.98 | 1.118 | 1.031 | 72.09 | 20.0 |
| 7.0 | 0.40 | 0.43 | -0.08 | 2.10 | 2.82 | 1.87 | 1.125 | 1.007 | 71.43 | 19.0 |
| 7.1 | 0.53 | 0.25 | 0.04 | 2.03 | 2.86 | 1.82 | 1.124 | 0.995 | 71.57 | 18.4 |
| 7.2 | 0.55 | 0.15 | 0.17 | 1.97 | 2.85 | 1.74 | 1.116 | 0.979 | 71.45 | 17.8 |
| 7.3 | 0.65 | -0.07 | 0.28 | 1.88 | 2.79 | 1.73 | 1.104 | 0.966 | 71.47 | 17.5 |
| 7.4 | 0.75 | -0.21 | 0.34 | 1.84 | 2.51 | 1.67 | 1.078 | 0.930 | 69.79 | 16.9 |
| 7.5 | 0.88 | -0.09 | 0.49 | 1.85 | 2.22 | 1.60 | 1.087 | 0.869 | 66.06 | 15.3 |
| 7.6 | 1.01 | 0.10 | 0.66 | 1.87 | 2.17 | 1.61 | 1.134 | 0.832 | 64.08 | 13.9 |
| 7.7 | 1.14 | 0.16 | 0.81 | 2.07 | 2.22 | 1.71 | 1.188 | 0.841 | 65.63 | 14.0 |
| 7.8 | 1.02 | 0.13 | 0.83 | 2.24 | 2.21 | 1.84 | 1.196 | 0.877 | 69.34 | 14.9 |
| 7.9 | 0.94 | 0.09 | 0.84 | 2.24 | 2.16 | 1.88 | 1.185 | 0.884 | 70.78 | 15.1 |
| 8.0 | 0.89 | 0.06 | 0.81 | 2.30 | 2.05 | 1.96 | 1.177 | 0.893 | 72.40 | 15.5 |
| 8.1 | 0.83 | 0.12 | 0.76 | 2.31 | 1.92 | 1.89 | 1.160 | 0.880 | 72.28 | 15.2 |
| 8.2 | 0.72 | 0.21 | 0.87 | 2.35 | 1.87 | 1.85 | 1.164 | 0.869 | 72.22 | 14.7 |
| 8.3 | 0.64 | 0.25 | 0.96 | 2.27 | 1.80 | 1.94 | 1.165 | 0.860 | 72.35 | 14.5 |
| 8.4 | 0.60 | 0.40 | 0.97 | 2.22 | 1.74 | 2.05 | 1.176 | 0.853 | 72.58 | 14.1 |
| 8.5 | 0.59 | 0.53 | 0.95 | 2.15 | 1.81 | 2.15 | 1.191 | 0.854 | 73.61 | 14.0 |
| 8.6 | 0.63 | 0.55 | 0.84 | 2.16 | 1.93 | 2.26 | 1.204 | 0.879 | 76.62 | 14.5 |
| 8.7 | 0.58 | 0.50 | 0.70 | 2.22 | 1.98 | 2.17 | 1.182 | 0.898 | 79.20 | 15.1 |
| 8.8 | 0.48 | 0.46 | 0.81 | 2.19 | 2.00 | 2.14 | 1.177 | 0.896 | 79.94 | 15.2 |
| 8.9 | 0.43 | 0.40 | 0.73 | 2.14 | 1.99 | 2.32 | 1.169 | 0.918 | 82.82 | 15.8 |
| 9.0 | 0.39 | 0.37 | 0.53 | 2.11 | 1.96 | 2.27 | 1.137 | 0.929 | 84.77 | 16.3 |
| 9.1 | 0.31 | 0.32 | 0.52 | 2.04 | 1.89 | 2.14 | 1.106 | 0.916 | 84.46 | 16.2 |
| 9.2 | 0.31 | 0.36 | 0.56 | 1.92 | 1.79 | 2.16 | 1.098 | 0.893 | 83.26 | 15.6 |
| 9.3 | 0.34 | 0.46 | 0.47 | 1.89 | 1.76 | 2.20 | 1.100 | 0.887 | 83.58 | 15.3 |
| 9.4 | 0.35 | 0.57 | 0.36 | 1.88 | 1.83 | 2.13 | 1.100 | 0.885 | 84.28 | 15.3 |
| 9.5 | 0.31 | 0.56 | 0.35 | 1.87 | 1.99 | 2.03 | 1.098 | 0.894 | 86.06 | 15.6 |
| 9.6 | 0.29 | 0.44 | 0.38 | 1.80 | 2.08 | 2.01 | 1.088 | 0.903 | 87.81 | 15.9 |
| 9.7 | 0.30 | 0.27 | 0.31 | 1.79 | 2.11 | 2.01 | 1.069 | 0.921 | 90.56 | 16.6 |
| 9.8 | 0.25 | 0.09 | 0.26 | 1.77 | 1.99 | 1.93 | 1.026 | 0.922 | 91.62 | 17.2 |
| 9.9 | 0.20 | 0.05 | 0.25 | 1.71 | 1.82 | 1.82 | 0.990 | 0.901 | 90.40 | 17.0 |
| 10.0 | 0.20 | 0.07 | 0.33 | 1.61 | 1.67 | 1.73 | 0.970 | 0.860 | 87.17 | 16.1 |
| 10.1 | 0.22 | 0.18 | 0.42 | 1.55 | 1.58 | 1.75 | 0.981 | 0.829 | 84.88 | 15.0 |
| 10.2 | 0.25 | 0.27 | 0.44 | 1.49 | 1.58 | 1.80 | 0.993 | 0.816 | 84.40 | 14.5 |
| 10.3 | 0.30 | 0.32 | 0.43 | 1.46 | 1.62 | 1.85 | 1.009 | 0.816 | 85.18 | 14.2 |
| 10.4 | 0.32 | 0.29 | 0.36 | 1.46 | 1.66 | 1.89 | 1.006 | 0.829 | 87.43 | 14.6 |
| 10.5 | 0.34 | 0.30 | 0.30 | 1.44 | 1.64 | 1.88 | 1.000 | 0.827 | 88.03 | 14.6 |
| 10.6 | 0.35 | 0.32 | 0.23 | 1.46 | 1.71 | 1.83 | 0.999 | 0.835 | 89.69 | 14.8 |
| 10.7 | 0.34 | 0.22 | 0.24 | 1.48 | 1.79 | 1.78 | 0.992 | 0.847 | 91.91 | 15.3 |
| 10.8 | 0.29 | 0.09 | 0.24 | 1.48 | 1.75 | 1.81 | 0.974 | 0.863 | 94.42 | 16.0 |
| 11.0 | 0.22 | 0.02 | 0.02 | 1.38 | 1.56 | 1.78 | 0.912 | 0.862 | 96.15 | 17.0 |
| 11.5 | 0.18 | -0.10 | -0.08 | 1.13 | 1.22 | 1.45 | 0.796 | 0.796 | 92.79 | 17.5 |
| 12.0 | 0.31 | 0.06 | -0.07 | 0.87 | 0.94 | 1.12 | 0.737 | 0.665 | 80.83 | 14.8 |
| 12.5 | 0.49 | 0.22 | 0.03 | 0.79 | 0.67 | 0.88 | 0.732 | 0.534 | 67.61 | 11.4 |
| 13.0 | 0.68 | 0.41 | 0.19 | 0.83 | 0.73 | 0.68 | 0.801 | 0.465 | 61.31 | 8.3 |
| 13.5 | 0.57 | 0.50 | 0.38 | 0.95 | 0.73 | 0.61 | 0.834 | 0.458 | 62.66 | 6.8 |
| 14.0 | 0.59 | 0.53 | 0.51 | 0.86 | 0.73 | 0.54 | 0.850 | 0.419 | 59.46 | 5.6 |
| 14.5 | 0.52 | 0.53 | 0.58 | 0.76 | 0.69 | 0.61 | 0.842 | 0.408 | 59.91 | 5.4 |
| 15.0 | 0.53 | 0.52 | 0.59 | 0.64 | 0.61 | 0.56 | 0.825 | 0.365 | 55.53 | 4.8 |
| 15.5 | 0.65 | 0.56 | 0.62 | 0.56 | 0.45 | 0.60 | 0.845 | 0.318 | 50.03 | 3.6 |
| 16.0 | 0.73 | 0.70 | 0.69 | 0.47 | 0.44 | 0.49 | 0.881 | 0.265 | 42.93 | 2.3 |
| 16.5 | 0.89 | 0.72 | 0.72 | 0.41 | 0.40 | 0.43 | 0.911 | 0.228 | 38.13 | 1.7 |
| 17.0 | 0.95 | 0.80 | 0.77 | 0.46 | 0.35 | 0.35 | 0.938 | 0.207 | 35.73 | 1.3 |
| 17.5 | 0.94 | 0.88 | 0.90 | 0.44 | 0.29 | 0.29 | 0.967 | 0.175 | 31.04 | 0.8 |
| 18.0 | 1.00 | 1.02 | 1.02 | 0.37 | 0.24 | 0.24 | 1.016 | 0.138 | 25.26 | 0.5 |
| 18.5 | 1.19 | 1.14 | 1.19 | 0.27 | 0.22 | 0.21 | 1.089 | 0.107 | 20.05 | 0.4 |
| 19.0 | 1.52 | 1.40 | 1.43 | 0.28 | 0.22 | 0.22 | 1.208 | 0.099 | 19.08 | 1.1 |

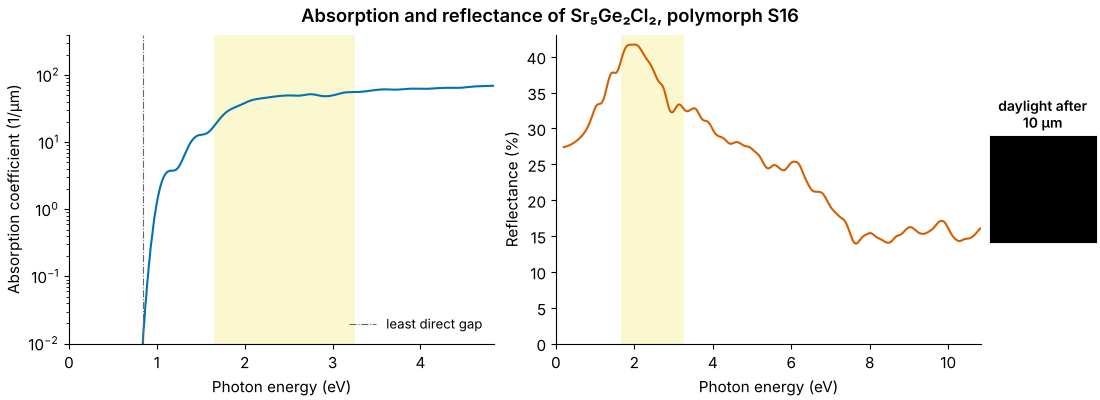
The absorption coefficient of the mean permittivity (left), and the reflectance face on as a mean over polarisations, smoothed by 0.05 eV (middle), moved up by 0.13 eV to HSE06's gap. Yellow marks the visible range. The square is the colour of daylight after 10 µm of the crystal, with no loss to reflection.

Daylight that has passed 10 µm of the crystal has the CIELAB coordinates L* 0, a* 0, b* 0, which is black. With no shift it has L* 0, a* 0, b* 0, which is black. Daylight and the eye are the CIE's standards, D65 and the observer of 1931.

These are the most prominent peaks of the mean ε₂ between bands below 11 eV, after smoothing by 0.1 eV. The shares are those of the transitions within 0.25 eV of each, by the shells on which they start and end.

| Energy (eV) | ε₂ | Largest shares |
| --- | --- | --- |
| 2.02 | 13.10 | Ge p → Sr d 44% and Sr d → Sr d 24% |

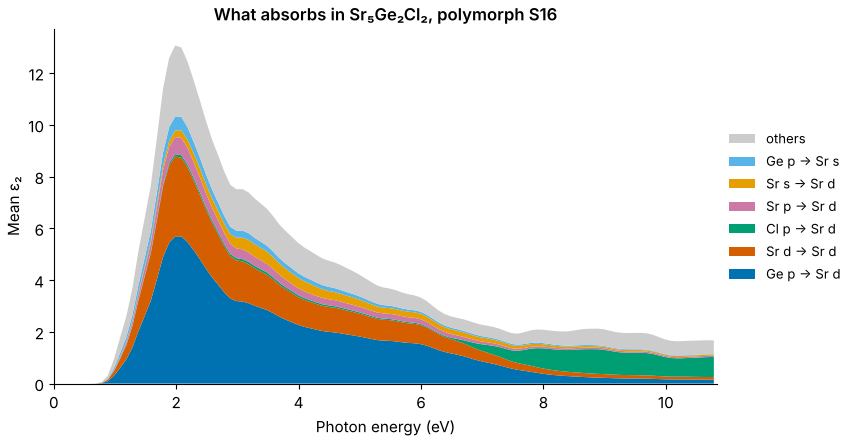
The mean ε₂, moved up by 0.13 eV to HSE06's gap, smoothed by 0.1 eV and split by the shells on which its transitions start and end. The shares are those at the coarser mesh's points, by the states' weights in the atoms' spheres.

#### Energy loss and films

A fast electron loses energy in proportion to −Im(1/ε), which peaks at a plasmon, where ε₁ passes through zero. A peak at which ε₁ stays far from zero comes from transitions between bands, and the main plasmon can lie above the range shown. Local fields, which are left out, move such peaks, and transitions above 30 eV count here only by their static part.

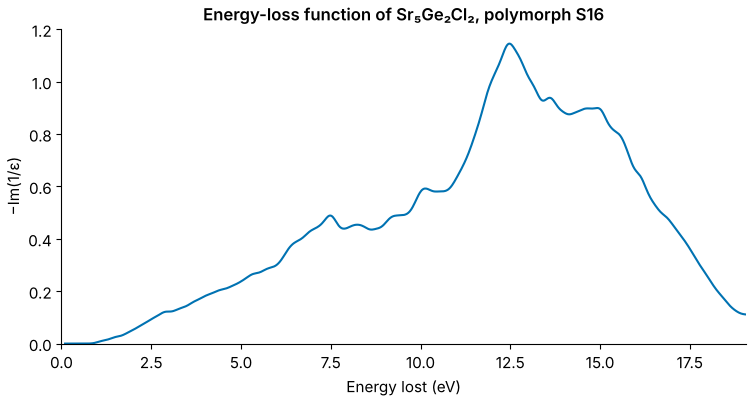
The loss function of the mean permittivity, as fast electrons would see it at small angles, moved up by 0.13 eV to HSE06's gap, smoothed by 0.1 eV.

| Peak (eV) | −Im(1/ε) | ε₁ there | ε₂ there |
| --- | --- | --- | --- |
| 12.48 | 1.15 | 0.24 | 0.79 |

A free-standing film of thickness d passes the share |(1 − r²) e^(iδ) / (1 − r² e^(2iδ))|² of the light, with r = (√ε − 1)/(√ε + 1) and δ = 2π √ε d/λ. The table gives it in %, for the mean permittivity.

| Wavelength (nm) | 50 nm | 200 nm | 1000 nm |
| --- | --- | --- | --- |
| 193 | 2.9 | 0.0 | 0.0 |
| 248 | 2.9 | 0.0 | 0.0 |
| 355 | 3.8 | 0.0 | 0.0 |
| 405 | 5.1 | 0.0 | 0.0 |
| 486 | 5.1 | 0.0 | 0.0 |
| 589 | 5.2 | 0.0 | 0.0 |
| 656 | 7.3 | 0.1 | 0.0 |
| 1064 | 25.5 | 16.2 | 1.0 |
| 1550 | 49.7 | 76.7 | 29.9 |
| 2500 | 74.2 | 31.5 | 34.1 |

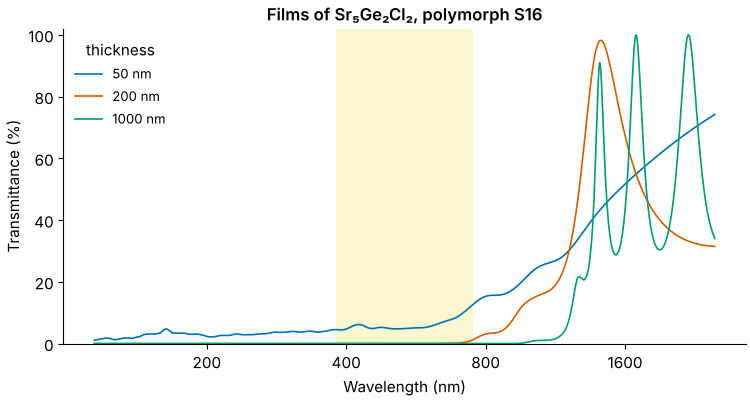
The transmittance of free-standing films of fine grains, with their interference fringes, moved up by 0.13 eV to HSE06's gap. Yellow marks the visible range.

#### Refractive index

Under the gap the principal indices are the roots of the tensor's eigenvalues, and the birefringence is the greatest less the least. The lattice's part, which lowers the index in the infrared, is left out.

| Wavelength (nm) | Least | Middle | Greatest | Mean | Birefringence |
| --- | --- | --- | --- | --- | --- |
| 2500 | 3.161 | 3.176 | 3.445 | 3.261 | 0.284 |
| 5000 | 3.116 | 3.124 | 3.366 | 3.202 | 0.250 |

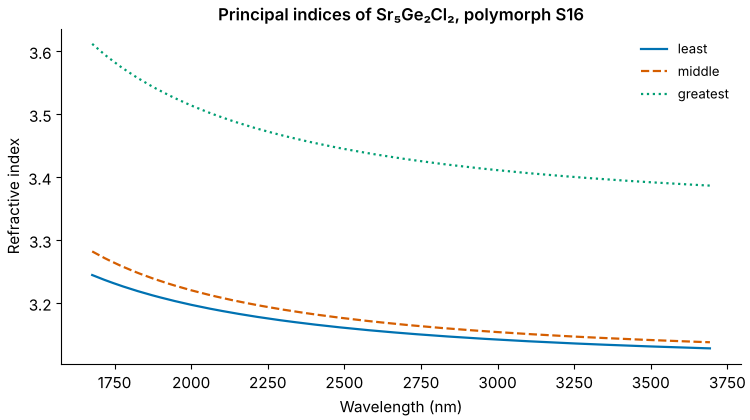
The three principal refractive indices where the crystal doesn't absorb by direct transitions, moved up by 0.13 eV to HSE06's gap. The lattice's part is left out.

Up to 0.63 eV the mean permittivity fits Sellmeier's form n² = 5.8322 + 4.3214 λ²/(λ² − 0.64302), with λ in µm, and misses by 2.8e-04 as a root mean square. From it come the group index, n − λ dn/dλ, and the dispersion of the group velocity, λ³/(2πc²) d²n/dλ². The lattice's part, which turns the dispersion negative in the infrared, is left out.

| Wavelength (nm) | Index | Group index | Dispersion (fs²/mm) |
| --- | --- | --- | --- |
| 2500 | 3.263 | 3.433 | 2553 |

#### Excitons

The gap is indirect, so this is the exciton between the two band edges, and not the one that light makes directly. The band structure's run gave the edges' curvatures along x, y and z, as inverse masses in units of the free electron's: 3.696, 0.640, 0.640 for holes and 5.428, 4.714, 2.583 for electrons. Their means are 1.659 and 4.242, so the reduced mass is μ = 1/(1.659 + 4.242) = 0.169. With the electronic permittivity ε = 10.15, the hydrogen model binds an exciton by 13.606 eV × μ/ε² = 22 meV, at a radius of 0.529 Å × ε/μ = 31.7 Å. The model leaves out the masses' anisotropy, and the lattice's own screening, which would lower the binding. kT at 300 K is 25.9 meV.

#### As a solar absorber

A film of thickness d with a mirror behind it absorbs the share 1 − exp(−2αd) of each energy in the standard spectrum AM1.5G (ASTM G173, 1000 W/m²), which gives its short-circuit current J. Its dark current is taken as the emission of a perfect absorber with its gap of 0.7416 eV, without spin–orbit coupling, at 300 K: J₀ = 2πq (kT)³ (x² + 2x + 2) exp(−x)/(h³c²) = 8.40e-08 mA/cm², with q the electron's charge and x the gap over kT. So a weak edge lowers the current, and isn't allowed to raise the open-circuit voltage, V = kT ln(J/J₀ + 1)/q. The efficiency is the greatest power on the diode's curve, J × V × the fill factor, over the sunlight's. All the sunlight above the gap would give 58.2 mA/cm² and 24.8%, which is Shockley and Queisser's limit. Defects, reflection and transport are left out.

| Thickness (nm) | J (mA/cm²) | Share of the light above the gap (%) | V (V) | Fill factor | Efficiency (%) |
| --- | --- | --- | --- | --- | --- |
| 50 | 35.19 | 60 | 0.513 | 0.807 | 14.6 |
| 100 | 41.06 | 71 | 0.517 | 0.808 | 17.2 |
| 200 | 45.53 | 78 | 0.520 | 0.809 | 19.1 |
| 500 | 49.33 | 85 | 0.522 | 0.809 | 20.8 |
| 1000 | 50.81 | 87 | 0.523 | 0.809 | 21.5 |
| 2000 | 51.63 | 89 | 0.523 | 0.810 | 21.9 |
| 5000 | 52.08 | 89 | 0.523 | 0.810 | 22.1 |

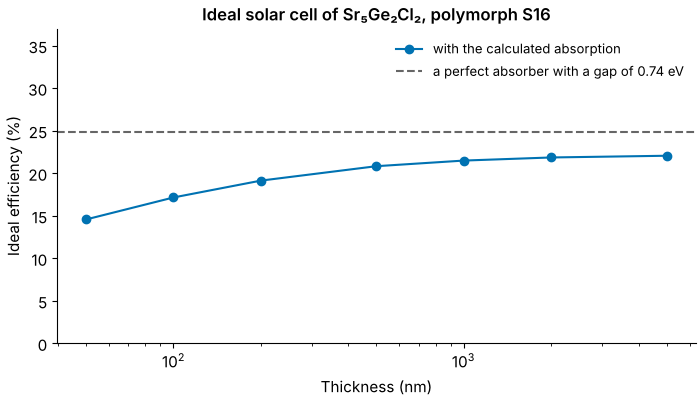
An ideal solar cell's efficiency against the film's thickness, with two passes of the light and a perfect absorber's dark current.

#### Error bars

Each value was found again from the coarser mesh's spectrum, and with the gap raised by its own error bar. Its error bar is the root of the sum of the two changes' squares. That covers the sampling of the Brillouin zone alone. The last column has each value with r²SCAN+rVV10's own gap, and so shows how much it hangs on the functional. Neither covers excitons, local fields or the lattice's motion.

|  | Finer mesh | Coarser mesh | Gap raised by its error bar | ± | With no shift |
| --- | --- | --- | --- | --- | --- |
| Mean electronic permittivity after the shift | 10.153 | 9.908 | 10.093 | 0.252 | 10.663 |
| Least principal permittivity | 9.624 | 9.533 | 9.573 | 0.104 | 10.060 |
| Greatest principal permittivity | 11.172 | 10.595 | 11.098 | 0.582 | 11.810 |
| Mean index at 2500 nm | 3.2607 | 3.2148 | 3.2492 | 0.0473 | 3.3631 |
| Birefringence at 2500 nm without local fields | 0.2842 | 0.1910 | 0.2796 | 0.0933 | 0.3294 |
| Energy at which absorption first reaches 1 per µm (eV) | 0.987 | 1.107 | 1.003 | 0.121 | 0.862 |
| Absorption 0.5 eV above the least direct gap (1/µm) | 7.60 | 5.48 | 7.70 | 2.12 | 6.79 |
| Absorption 1 eV above the least direct gap (1/µm) | 30.87 | 30.34 | 31.15 | 0.61 | 28.50 |
| Ideal solar efficiency of a 500 nm film (%) | 20.83 | 18.63 | 21.26 | 2.25 | 16.30 |
| Ideal solar efficiency of a 2 µm film (%) | 21.86 | 19.55 | 22.43 | 2.37 | 17.13 |
| Solar limit of a perfect absorber with the same gap (%) | 24.82 | 24.82 | 25.17 | 0.35 | 19.29 |
| Reflectance at 589 nm (%) | 41.57 | 40.49 | 41.66 | 1.09 | 40.19 |

The error bar of HSE06's gaps is the 0.0166 eV between its two meshes, and covers the mesh alone.

#### Limits

The least gap is 0.10 eV under the least direct one, and absorption between the two, which needs a phonon, is left out.

The shift rests on HSE06. Another hybrid can give another gap, which the error bars don't cover.

Local fields differ between the axes, so they can change the birefringence by far more than its error bar here. A self-consistent response to a field includes them, and this spectrum doesn't.

Gaussians at a few k-points give the absorption just above the edge as separate bumps, and what they spill under the least direct gap is cut from ε₂ but kept in ε₁. So the onset and any thin film's efficiency are rough.



Further known sources of error: the limited number of empty bands.

## Carrier masses of Sr5Ge2Cl2 (S16)

The bands are VASP's, in r²SCAN, with a Hubbard U where the polymorph has one.

The values are those of state S16, which stands for the polymorph.

### The bands

The cell, in Å, is the one relaxed in r²SCAN+rVV10, with 36 atoms. Tensors below are in its Cartesian frame, directions in square brackets are the nearest short multiples of its vectors, within 8°, and k-points are fractions of its reciprocal vectors.

```
    7.4541     0.0000     0.0000
   -3.7270     9.0422     8.2263
    3.7270    -9.0422     8.2263
```

The density was found in r²SCAN without spin–orbit coupling, in VASP, with plane waves to 500 eV on a 4×4×4 mesh. rVV10, which serves the forces, is left out.

VASP printed these iterations, with the energy, its change and the residuals:

```
       N       E                     dE             d eps       ncg     rms          rms(c)
DAV:   1    -0.604871712726E+03   -0.60487E+03   -0.12253E+01  8904   0.142E+01    0.508E+01
DAV:   2    -0.604654700375E+03    0.21701E+00   -0.10430E+00 10680   0.461E+00    0.317E+01
DAV:   3    -0.604652118829E+03    0.25815E-02   -0.64734E-01  9072   0.305E+00    0.696E+00
DAV:   4    -0.604634136568E+03    0.17982E-01   -0.23379E-01 11120   0.208E+00    0.576E+00
DAV:   5    -0.604634650865E+03   -0.51430E-03   -0.16850E-02 11192   0.487E-01    0.113E+00
DAV:   6    -0.604634595905E+03    0.54960E-04   -0.13596E-03  9160   0.113E-01    0.846E-01
DAV:   7    -0.604634553804E+03    0.42101E-04   -0.86962E-04  8440   0.909E-02    0.155E-01
DAV:   8    -0.604634556232E+03   -0.24281E-05   -0.11339E-04  5440   0.541E-02    0.382E-02
DAV:   9    -0.604634565553E+03   -0.93210E-05   -0.75739E-05  5040   0.369E-02    0.392E-02
DAV:  10    -0.604634562766E+03    0.27866E-05   -0.30098E-05  4896   0.375E-02
   1 F= -.60463456E+03 E0= -.60463456E+03  d E =-.322826E-23
```

Transport needs the bands' slopes within a few kT of each edge, which a uniform mesh smooths over where a valley is narrow. So the levels were found on a 6×6×6 mesh, and its spacing was then halved, up to three times, wherever a band bends sharply near an edge. That gave 82 distinct k-points, 46 of them on the uniform mesh. 17 valence and 13 conduction bands come within 1.2 eV of the edges, and BoltzTraP2 fitted each by a Fourier series that reaches 135 Å in real space. The density, the levels and the fit took 6359 s on 16 CPUs (Intel Xeon).

These are the levels in eV that VASP returned at those k-points, beginning with the nearest to either edge. V1 is the highest valence level and C1 the lowest conduction level.

| k | V3 | V2 | V1 | C1 | C2 | C3 |
| --- | --- | --- | --- | --- | --- | --- |
| (0, 0.5, 0.5) | 3.8964 | 3.8994 | 4.1927 | 5.1026 | 5.1136 | 5.2086 |
| (0, 0, 0) | 3.9919 | 4.0691 | 4.0906 | 4.8369 | 5.1569 | 5.2944 |
| (0, 0.417, 0.5) | 3.8789 | 3.9192 | 4.1883 | 5.1044 | 5.1177 | 5.2237 |
| (0, 0.417, −0.417) | 3.8586 | 3.9381 | 4.1848 | 5.0923 | 5.1233 | 5.2388 |
| (0, 0.417, 0.417) | 3.8984 | 3.9056 | 4.1832 | 5.1183 | 5.1216 | 5.2358 |
| (0, 0.333, 0.5) | 3.8614 | 3.9435 | 4.1753 | 5.1139 | 5.1297 | 5.2616 |
| (0, 0.333, −0.417) | 3.8400 | 3.9597 | 4.1725 | 5.0914 | 5.1364 | 5.2720 |
| (0, 0.333, 0.417) | 3.8855 | 3.9292 | 4.1702 | 5.1235 | 5.1412 | 5.2731 |
| (0, 0, 0.083) | 4.0047 | 4.0664 | 4.0692 | 4.8620 | 5.1605 | 5.2976 |
| (0, 0.333, −0.333) | 3.8417 | 3.9778 | 4.1614 | 5.0793 | 5.1466 | 5.2900 |
| (0, 0.333, 0.333) | 3.9058 | 3.9232 | 4.1581 | 5.1149 | 5.1666 | 5.3067 |
| (0, 0.25, 0.5) | 3.8458 | 3.9711 | 4.1550 | 5.1344 | 5.1484 | 5.3089 |
| (0, 0.083, 0.083) | 3.9852 | 4.0728 | 4.0763 | 4.8755 | 5.1668 | 5.3112 |
| (0, 0.25, −0.417) | 3.8336 | 3.9840 | 4.1525 | 5.1029 | 5.1566 | 5.3073 |
| (0, 0.25, 0.417) | 3.8754 | 3.9590 | 4.1506 | 5.1318 | 5.1659 | 5.3196 |
| (0, 0.25, −0.333) | 3.8507 | 3.9982 | 4.1425 | 5.0770 | 5.1615 | 5.2855 |
| (0, 0.25, 0.333) | 3.9223 | 3.9486 | 4.1405 | 5.1035 | 5.1887 | 5.3452 |
| (0, 0.083, −0.083) | 4.0136 | 4.0330 | 4.0625 | 4.8926 | 5.1604 | 5.2904 |
| (0, 0.167, 0.5) | 3.8338 | 4.0013 | 4.1288 | 5.1626 | 5.1716 | 5.3503 |
| (0.083, 0.417, −0.417) | 3.8507 | 3.9036 | 4.1261 | 5.1296 | 5.1548 | 5.2759 |
| (0, 0.25, −0.25) | 3.8663 | 4.0140 | 4.1252 | 5.0561 | 5.1664 | 5.2765 |
| (0.083, 0.417, 0.5) | 3.8517 | 3.8981 | 4.1250 | 5.1318 | 5.1581 | 5.2761 |
| (0.083, 0.333, −0.417) | 3.8482 | 3.9179 | 4.1202 | 5.1316 | 5.1632 | 5.2957 |
| (0, 0.167, 0.333) | 3.9250 | 3.9815 | 4.1190 | 5.0921 | 5.2058 | 5.3585 |
| (0.083, 0.333, 0.5) | 3.8530 | 3.9038 | 4.1170 | 5.1378 | 5.1714 | 5.2979 |
| (0, 0.167, −0.333) | 3.8593 | 4.0208 | 4.1168 | 5.0799 | 5.1795 | 5.2910 |
| (0.083, 0.333, −0.333) | 3.8458 | 3.9368 | 4.1157 | 5.1251 | 5.1696 | 5.3100 |
| (0.083, 0.25, −0.417) | 3.8420 | 3.9394 | 4.1077 | 5.1426 | 5.1799 | 5.3263 |
| (0.083, 0.333, 0.417) | 3.8651 | 3.8982 | 4.1069 | 5.1408 | 5.1910 | 5.3193 |
| (0, 0, 0.167) | 4.0042 | 4.0252 | 4.0696 | 4.9249 | 5.1714 | 5.3055 |
| (0.083, 0.25, 0.5) | 3.8490 | 3.9224 | 4.1038 | 5.1503 | 5.1909 | 5.3320 |
| (0.083, 0.25, −0.333) | 3.8437 | 3.9594 | 4.1036 | 5.1265 | 5.1843 | 5.3305 |
| (0, 0.083, 0.167) | 3.9916 | 4.0365 | 4.0833 | 4.9303 | 5.1793 | 5.3275 |
| (0, 0.167, 0.167) | 3.9672 | 4.0260 | 4.0966 | 4.9697 | 5.1899 | 5.3509 |
| (0.083, 0, 0.083) | 3.9533 | 3.9971 | 4.0712 | 4.9370 | 5.2012 | 5.3208 |
| (0.083, 0.25, 0.417) | 3.8826 | 3.9102 | 4.0923 | 5.1444 | 5.2134 | 5.3515 |
| (0.083, 0.25, −0.25) | 3.8474 | 3.9815 | 4.0920 | 5.1147 | 5.1944 | 5.3254 |
| (0.083, 0, 0) | 3.9477 | 3.9920 | 4.0744 | 4.9399 | 5.1997 | 5.3167 |
| (0, 0.167, −0.167) | 3.9059 | 4.0434 | 4.0801 | 4.9919 | 5.1677 | 5.2808 |
| (0, 0.083, −0.167) | 3.9476 | 4.0539 | 4.0562 | 4.9505 | 5.1672 | 5.2896 |
| (0.083, 0.25, 0.333) | 3.9053 | 3.9229 | 4.0755 | 5.1317 | 5.2325 | 5.3753 |
| (0, 0.083, −0.25) | 3.9008 | 4.0504 | 4.0724 | 5.0172 | 5.1808 | 5.2940 |
| (0, 0, 0.333) | 3.8838 | 4.0521 | 4.0701 | 5.0831 | 5.2106 | 5.3223 |
| (0, 0, 0.25) | 3.9360 | 4.0398 | 4.0701 | 5.0039 | 5.1895 | 5.3143 |
| (0.083, 0, −0.083) | 3.9123 | 3.9965 | 4.0675 | 4.9764 | 5.2051 | 5.3184 |
| (0, 0, 0.5) | 3.8180 | 4.0662 | 4.0663 | 5.2021 | 5.2021 | 5.3659 |
| (0.083, 0, 0.167) | 3.9459 | 3.9918 | 4.0614 | 4.9700 | 5.2093 | 5.3301 |
| (0.083, 0, −0.167) | 3.8761 | 4.0069 | 4.0570 | 5.0328 | 5.2163 | 5.3252 |
| (0.083, 0, 0.25) | 3.9180 | 3.9837 | 4.0564 | 5.0276 | 5.2234 | 5.3418 |
| (0.167, 0, 0) | 3.8582 | 3.9284 | 4.0376 | 5.1214 | 5.2941 | 5.3679 |
| (0.167, 0, −0.167) | 3.8268 | 3.9479 | 4.0210 | 5.1769 | 5.2955 | 5.3829 |
| (0.167, 0, 0.167) | 3.8785 | 3.9179 | 4.0176 | 5.1220 | 5.2959 | 5.3789 |
| (0.333, 0.333, −0.333) | 3.6848 | 3.9096 | 4.0138 | 5.3378 | 5.3742 | 5.4634 |
| (0.167, 0.333, −0.333) | 3.7949 | 3.9285 | 4.0016 | 5.1991 | 5.2567 | 5.3850 |
| (0.333, 0.167, −0.167) | 3.7399 | 3.8899 | 4.0012 | 5.3428 | 5.3792 | 5.4757 |
| (0.167, 0, 0.333) | 3.8494 | 3.9147 | 3.9985 | 5.1781 | 5.3071 | 5.4107 |
| (0.333, 0.167, −0.333) | 3.7202 | 3.8965 | 3.9975 | 5.3526 | 5.3695 | 5.4810 |
| (0.167, 0.167, −0.167) | 3.8255 | 3.9764 | 3.9960 | 5.1939 | 5.2863 | 5.3864 |
| (0.167, 0.167, −0.333) | 3.8141 | 3.9458 | 3.9945 | 5.2160 | 5.2718 | 5.4094 |
| (0.5, 0, 0) | 3.7224 | 3.8421 | 3.9936 | 5.3984 | 5.4394 | 5.4799 |
| (0.5, 0.167, −0.167) | 3.7242 | 3.8497 | 3.9929 | 5.3956 | 5.4519 | 5.4722 |
| (0.167, 0.333, 0.5) | 3.8062 | 3.9153 | 3.9927 | 5.1994 | 5.2706 | 5.4010 |
| (0.167, 0, 0.5) | 3.8080 | 3.9338 | 3.9884 | 5.2378 | 5.3008 | 5.4462 |
| (0.5, 0, 0.167) | 3.7585 | 3.8361 | 3.9811 | 5.4094 | 5.4509 | 5.4793 |
| (0.167, 0, −0.333) | 3.8039 | 3.9677 | 3.9808 | 5.2446 | 5.2827 | 5.4228 |
| (0.167, 0.167, 0.5) | 3.8375 | 3.9055 | 3.9806 | 5.2159 | 5.2966 | 5.4474 |
| (0.5, 0.167, −0.333) | 3.7599 | 3.8446 | 3.9806 | 5.4101 | 5.4538 | 5.4882 |
| (0.333, 0, −0.167) | 3.7863 | 3.8667 | 3.9750 | 5.3406 | 5.4044 | 5.4580 |
| (0.333, 0.167, 0.5) | 3.7533 | 3.8829 | 3.9622 | 5.3657 | 5.3832 | 5.5045 |
| (0.333, 0, 0) | 3.7943 | 3.8631 | 3.9594 | 5.3417 | 5.4419 | 5.4510 |
| (0.333, 0, −0.333) | 3.7826 | 3.8705 | 3.9583 | 5.3561 | 5.3825 | 5.4818 |
| (0.5, 0, 0.333) | 3.8055 | 3.8358 | 3.9462 | 5.4428 | 5.4626 | 5.5061 |
| (0.5, 0.167, 0.167) | 3.8066 | 3.8244 | 3.9458 | 5.4383 | 5.4639 | 5.4833 |
| (0.167, 0.167, 0.333) | 3.8737 | 3.9226 | 3.9407 | 5.1999 | 5.3155 | 5.4531 |
| (0.333, 0.167, 0.167) | 3.8026 | 3.8696 | 3.9244 | 5.3592 | 5.4052 | 5.4677 |
| (0.333, 0, 0.167) | 3.8064 | 3.8632 | 3.9176 | 5.3667 | 5.4348 | 5.4680 |
| (0.333, 0, 0.5) | 3.7996 | 3.8723 | 3.9128 | 5.3719 | 5.4005 | 5.5038 |
| (0.333, 0.333, 0.167) | 3.7662 | 3.9056 | 3.9057 | 5.3684 | 5.3685 | 5.4927 |
| (0.5, 0, 0.5) | 3.7761 | 3.8943 | 3.8943 | 5.4651 | 5.4652 | 5.5404 |
| (0.333, −0.167, 0.167) | 3.7963 | 3.8919 | 3.8922 | 5.3669 | 5.4383 | 5.4736 |
| (0.5, 0.167, 0.333) | 3.7684 | 3.8920 | 3.8921 | 5.4663 | 5.4663 | 5.5083 |
| (0.333, 0, 0.333) | 3.8319 | 3.8699 | 3.8722 | 5.3919 | 5.4157 | 5.4854 |

BoltzTraP2 returned 4.1926 eV for the valence band's top and 4.8369 eV for the conduction band's bottom. Their difference is a gap of 0.644 eV, against 0.608 eV in the run that relaxed the cell, which had rVV10 and other settings. A semilocal gap is too narrow, and a hybrid functional widens it by mixing in exact exchange. In separate runs in our DFT code, the dielectric-dependent hybrid of r²SCAN made this state's gap 0.329 eV wider than r²SCAN did, so for transport the two sides were moved that much further apart. That matters only for carriers that heat excites across it, and leaves the masses as they are.

A series can swing between its points, so 36 further k-points beside the edges were calculated and kept out of the fit:

| k | V1 calculated | V1 fitted | C1 calculated | C1 fitted |
| --- | --- | --- | --- | --- |
| (−0.005, 0.007, 0.012) | 4.0900 | 4.0892 | 4.8380 | 4.8380 |
| (0.026, −0.019, 0.009) | 4.0890 | 4.0872 | 4.8475 | 4.8477 |
| (0.016, 0.047, −0.032) | 4.0736 | 4.0743 | 4.8610 | 4.8611 |
| (0.068, −0.038, −0.059) | 4.0735 | 4.0704 | 4.9265 | 4.9267 |
| (−0.005, 0.007, 0.178) | 4.0706 | 4.0713 | 4.9375 | 4.9376 |
| (0.026, −0.019, 0.175) | 4.0694 | 4.0670 | 4.9300 | 4.9300 |
| (0.016, 0.047, 0.135) | 4.0753 | 4.0753 | 4.8959 | 4.8959 |
| (0.068, −0.038, 0.108) | 4.0759 | 4.0732 | 4.9181 | 4.9182 |
| (−0.005, 0.174, 0.178) | 4.0993 | 4.0993 | 4.9821 | 4.9820 |
| (0.026, 0.148, 0.175) | 4.0865 | 4.0905 | 4.9708 | 4.9708 |
| (0.016, 0.214, 0.135) | 4.0942 | 4.0940 | 4.9945 | 4.9936 |
| (0.068, 0.129, 0.108) | 4.0586 | 4.0641 | 4.9767 | 4.9765 |
| (−0.005, 0.174, −0.488) | 4.1302 | 4.1305 | 5.1546 | 5.1583 |
| (0.026, 0.148, −0.491) | 4.1214 | 4.1205 | 5.1676 | 5.1666 |
| (0.016, 0.214, 0.468) | 4.1432 | 4.1437 | 5.1480 | 5.1461 |
| (0.068, 0.129, 0.441) | 4.0888 | 4.0891 | 5.1564 | 5.1584 |
| (−0.005, 0.174, −0.155) | 4.0771 | 4.0766 | 4.9873 | 4.9873 |
| (0.026, 0.148, −0.158) | 4.0755 | 4.0781 | 4.9974 | 4.9970 |
| (0.016, 0.214, −0.198) | 4.1046 | 4.1055 | 5.0371 | 5.0366 |
| (0.068, 0.129, −0.226) | 4.0704 | 4.0788 | 5.0745 | 5.0731 |
| (−0.005, 0.341, 0.345) | 4.1612 | 4.1613 | 5.1171 | 5.1174 |
| (0.026, 0.315, 0.342) | 4.1490 | 4.1493 | 5.1164 | 5.1163 |
| (0.016, 0.381, 0.301) | 4.1557 | 4.1556 | 5.1230 | 5.1230 |
| (0.068, 0.295, 0.274) | 4.0932 | 4.0944 | 5.1240 | 5.1238 |
| (−0.005, 0.341, −0.488) | 4.1762 | 4.1761 | 5.1089 | 5.1096 |
| (0.026, 0.315, −0.491) | 4.1674 | 4.1676 | 5.1197 | 5.1186 |
| (0.016, 0.381, 0.468) | 4.1807 | 4.1808 | 5.1175 | 5.1155 |
| (0.068, 0.295, 0.441) | 4.1239 | 4.1244 | 5.1365 | 5.1365 |
| (−0.005, 0.341, −0.322) | 4.1594 | 4.1593 | 5.0790 | 5.0790 |
| (0.026, 0.315, −0.325) | 4.1551 | 4.1554 | 5.0840 | 5.0840 |
| (0.016, 0.381, −0.365) | 4.1740 | 4.1743 | 5.0884 | 5.0883 |
| (0.068, 0.295, −0.392) | 4.1316 | 4.1323 | 5.1206 | 5.1205 |
| (−0.005, −0.493, −0.488) | 4.1923 | 4.1923 | 5.1030 | 5.1029 |
| (0.026, 0.481, −0.491) | 4.1856 | 4.1860 | 5.1081 | 5.1055 |
| (0.016, −0.453, 0.468) | 4.1874 | 4.1876 | 5.1003 | 5.0998 |
| (0.068, 0.462, 0.441) | 4.1426 | 4.1430 | 5.1256 | 5.1243 |

Over all the bands, weighted by how near each level is to its edge, the root mean square miss is 2.3 meV. The series doesn't overshoot the calculated edges.

### Valleys and band edges

A valley is a minimum of a band's distance from the gap. Minima with a barrier of under 15 meV between them count as one valley, which is placed at a point of symmetry if it holds one, and its depth is that of its lowest point. These lie within 0.3 eV of their edge. Copies are those that symmetry makes, less any that are joined in that way, and more copies or bands hold more carriers at the same energy.

| Carriers | k | Depth (eV) | Copies | Bands |
| --- | --- | --- | --- | --- |
| holes | (0, 0.5, 0.5) | 0.000 | 1 | 1 |
| holes | (0, 0, 0) | 0.102 | 1 | 2 |
| holes | (0, 0, 0.5) | 0.126 | 2 | 1 |
| holes | (0.4, 0.3, −0.3) | 0.161 | 2 | 1 |
| holes | (0, 0, 0) | 0.229 | 1 | 1 |
| electrons | (0, 0, 0) | 0.000 | 1 | 1 |
| electrons | (0, 0.5, 0.5) | 0.277 | 1 | 1 |

The highest valence band is 0.32 eV wide among the calculated points, and the lowest conduction band 0.63 eV.

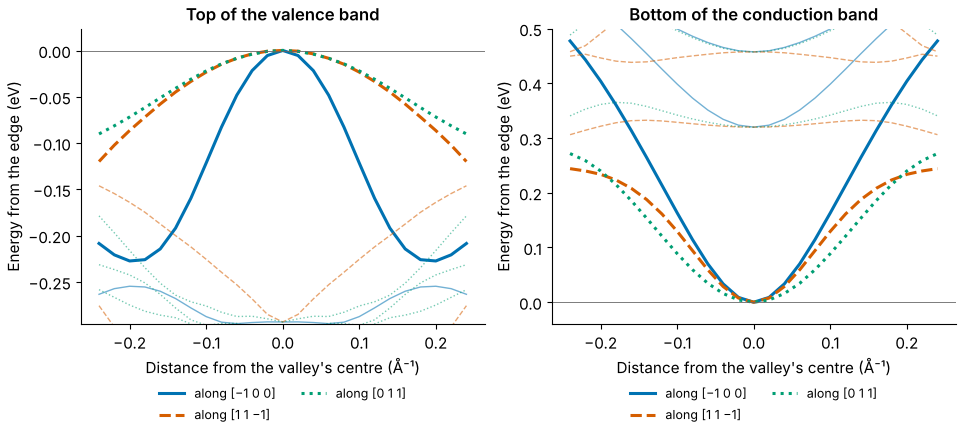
The interpolated bands of Sr5Ge2Cl2 (S16) near each edge, in r²SCAN, along the three principal axes of that side's conductivity. Thick lines are the band at the edge, and thin ones any of the next three that come into view. The two panels have their own scales.

The band at the holes' edge, in eV from that edge, through k = (0, 0.5, 0.5):

| Distance (Å⁻¹) | Along [−1 0 0] | Along [1 1 −1] | Along [0 1 1] |
| --- | --- | --- | --- |
| −0.24 | −0.2084 | −0.1199 | −0.0901 |
| −0.22 | −0.2207 | −0.1022 | −0.0813 |
| −0.20 | −0.2273 | −0.0864 | −0.0718 |
| −0.18 | −0.2259 | −0.0719 | −0.0616 |
| −0.16 | −0.2143 | −0.0578 | −0.0511 |
| −0.14 | −0.1918 | −0.0448 | −0.0408 |
| −0.12 | −0.1596 | −0.0334 | −0.0310 |
| −0.10 | −0.1215 | −0.0233 | −0.0220 |
| −0.08 | −0.0827 | −0.0148 | −0.0144 |
| −0.06 | −0.0482 | −0.0084 | −0.0084 |
| −0.04 | −0.0217 | −0.0036 | −0.0039 |
| −0.02 | −0.0054 | −0.0007 | −0.0009 |
| 0.00 | 0.0001 | 0.0001 | 0.0001 |
| 0.02 | −0.0054 | −0.0007 | −0.0009 |
| 0.04 | −0.0217 | −0.0036 | −0.0039 |
| 0.06 | −0.0482 | −0.0084 | −0.0084 |
| 0.08 | −0.0827 | −0.0148 | −0.0144 |
| 0.10 | −0.1215 | −0.0233 | −0.0220 |
| 0.12 | −0.1596 | −0.0334 | −0.0310 |
| 0.14 | −0.1918 | −0.0448 | −0.0408 |
| 0.16 | −0.2143 | −0.0578 | −0.0511 |
| 0.18 | −0.2259 | −0.0719 | −0.0616 |
| 0.20 | −0.2273 | −0.0864 | −0.0718 |
| 0.22 | −0.2207 | −0.1022 | −0.0813 |
| 0.24 | −0.2084 | −0.1199 | −0.0901 |

Its rise is its mean move away from the gap at ±0.04 Å⁻¹, and a parabola has m/mₑ = 3.81 eV Å² × k² over that rise. These masses are the fitted series' at this one point, and the next section's average over all the warm carriers.

| Along | Rise (meV) | Mass (mₑ) |
| --- | --- | --- |
| [−1 0 0] | 21.80 | 0.28 |
| [1 1 −1] | 3.70 | 1.6 |
| [0 1 1] | 4.00 | 1.5 |

The band at the electrons' edge, in eV from that edge, through k = (0, 0, 0):

| Distance (Å⁻¹) | Along [−1 0 0] | Along [1 1 −1] | Along [0 1 1] |
| --- | --- | --- | --- |
| −0.24 | 0.4775 | 0.2441 | 0.2717 |
| −0.22 | 0.4432 | 0.2399 | 0.2588 |
| −0.20 | 0.4040 | 0.2337 | 0.2398 |
| −0.18 | 0.3606 | 0.2234 | 0.2150 |
| −0.16 | 0.3138 | 0.2082 | 0.1857 |
| −0.14 | 0.2646 | 0.1877 | 0.1537 |
| −0.12 | 0.2139 | 0.1613 | 0.1208 |
| −0.10 | 0.1632 | 0.1295 | 0.0888 |
| −0.08 | 0.1144 | 0.0943 | 0.0594 |
| −0.06 | 0.0700 | 0.0592 | 0.0345 |
| −0.04 | 0.0335 | 0.0287 | 0.0159 |
| −0.02 | 0.0088 | 0.0076 | 0.0041 |
| 0.00 | 0.0000 | 0.0000 | 0.0000 |
| 0.02 | 0.0088 | 0.0076 | 0.0041 |
| 0.04 | 0.0335 | 0.0287 | 0.0159 |
| 0.06 | 0.0700 | 0.0592 | 0.0345 |
| 0.08 | 0.1144 | 0.0943 | 0.0594 |
| 0.10 | 0.1632 | 0.1295 | 0.0888 |
| 0.12 | 0.2139 | 0.1613 | 0.1208 |
| 0.14 | 0.2646 | 0.1877 | 0.1537 |
| 0.16 | 0.3138 | 0.2082 | 0.1857 |
| 0.18 | 0.3606 | 0.2234 | 0.2150 |
| 0.20 | 0.4040 | 0.2337 | 0.2398 |
| 0.22 | 0.4432 | 0.2399 | 0.2588 |
| 0.24 | 0.4775 | 0.2441 | 0.2717 |

Its rises and masses are found in the same way.

| Along | Rise (meV) | Mass (mₑ) |
| --- | --- | --- |
| [−1 0 0] | 33.50 | 0.18 |
| [1 1 −1] | 28.70 | 0.21 |
| [0 1 1] | 15.90 | 0.38 |

### Effective masses

The mass that counts for conduction averages over every valley and band that the carriers occupy. With one time τ between collisions, σ = ne²τ/m, so the calculated σ/τ and n give the tensor 1/m without any knowledge of τ.

For holes at 300 K, BoltzTraP2 returned these densities and conductivities, with σ/τ in 10¹⁶ S/(m s):

| Fermi level into the band (eV) | Holes per cm³ | xx | xy | xz | yy | yz | zz |
| --- | --- | --- | --- | --- | --- | --- | --- |
| −0.200 | 1.13×10¹⁶ | 0.0931 | 0.0000 | 0.0000 | 0.0160 | 0.0000 | 0.0136 |
| −0.180 | 2.46×10¹⁶ | 0.2018 | 0.0000 | 0.0000 | 0.0346 | 0.0000 | 0.0295 |
| −0.160 | 5.33×10¹⁶ | 0.4373 | 0.0000 | 0.0000 | 0.0751 | 0.0000 | 0.0639 |
| −0.140 | 1.15×10¹⁷ | 0.9471 | 0.0000 | 0.0000 | 0.1625 | 0.0000 | 0.1384 |
| −0.120 | 2.50×10¹⁷ | 2.0491 | 0.0000 | 0.0000 | 0.3517 | 0.0000 | 0.2994 |
| −0.100 | 5.39×10¹⁷ | 4.4238 | 0.0000 | 0.0000 | 0.7593 | 0.0000 | 0.6462 |
| −0.080 | 1.16×10¹⁸ | 9.5071 | −0.0001 | 0.0000 | 1.6319 | 0.0000 | 1.3876 |
| −0.060 | 2.48×10¹⁸ | 20.2369 | −0.0003 | 0.0000 | 3.4744 | 0.0000 | 2.9487 |
| −0.040 | 5.20×10¹⁸ | 42.2623 | −0.0007 | 0.0000 | 7.2587 | 0.0000 | 6.1368 |
| −0.020 | 1.06×10¹⁹ | 85.2026 | −0.0018 | 0.0000 | 14.6447 | 0.0000 | 12.2896 |
| 0.000 | 2.06×10¹⁹ | 162.2200 | −0.0043 | 0.0000 | 27.9174 | 0.0000 | 23.1184 |
| +0.020 | 3.76×10¹⁹ | 285.7480 | −0.0083 | 0.0000 | 49.2573 | 0.0000 | 39.9344 |
| +0.040 | 6.41×10¹⁹ | 461.3270 | −0.0115 | 0.0000 | 79.5998 | 0.0000 | 62.6490 |

Between those rows, the 1.0×10¹⁷ holes per cm³ of a net doping of 10¹⁷ have this σ/τ, in the same unit:

```
    0.8209     0.0000     0.0000
    0.0000     0.1409     0.0000
    0.0000     0.0000     0.1200
```

Dividing by ne²/mₑ = 0.2818, also in that unit, gives 1/m in 1/mₑ:

```
    2.913     0.000     0.000
    0.000     0.500     0.000
    0.000     0.000     0.426
```

Its principal masses are 0.34 along [1 0 0], 2.0 along [1 1 −1] and 2.3 along [0 1 1]. The conductivity mass of grains side by side is their harmonic mean, 0.781 mₑ. The Fermi level lies 0.144 eV from the edge, inside the gap, where one parabolic band of free electrons would hold 9.66×10¹⁶ per cm³. The density-of-states mass is therefore (1.00×10¹⁷/9.66×10¹⁶)^(2/3) = 1.02 mₑ.

With four different tenths of the k-points left out of the fit, though never the two at the edges, the conductivity mass is 0.7794, 0.7928, 0.7795 and 0.7808. Its largest change, 0.011 mₑ, is taken as the error from the sampling.

For electrons at 300 K, BoltzTraP2 returned these densities and conductivities, with σ/τ in 10¹⁶ S/(m s):

| Fermi level into the band (eV) | Electrons per cm³ | xx | xy | xz | yy | yz | zz |
| --- | --- | --- | --- | --- | --- | --- | --- |
| −0.143 | 1.35×10¹⁶ | 0.1748 | 0.0000 | 0.0000 | 0.1393 | 0.0000 | 0.0820 |
| −0.123 | 2.91×10¹⁶ | 0.3783 | 0.0001 | 0.0000 | 0.3014 | 0.0000 | 0.1774 |
| −0.103 | 6.30×10¹⁶ | 0.8172 | 0.0001 | 0.0000 | 0.6509 | 0.0000 | 0.3833 |
| −0.083 | 1.36×10¹⁷ | 1.7581 | 0.0003 | 0.0000 | 1.3998 | 0.0000 | 0.8246 |
| −0.063 | 2.90×10¹⁷ | 3.7506 | 0.0006 | 0.0000 | 2.9839 | 0.0000 | 1.7596 |
| −0.043 | 6.10×10¹⁷ | 7.8667 | 0.0011 | 0.0000 | 6.2490 | 0.0000 | 3.6924 |
| −0.023 | 1.25×10¹⁸ | 15.9833 | 0.0017 | 0.0000 | 12.6576 | 0.0000 | 7.5093 |
| −0.003 | 2.44×10¹⁸ | 30.8027 | 0.0017 | 0.0000 | 24.2549 | 0.0000 | 14.4957 |
| +0.017 | 4.46×10¹⁸ | 55.1354 | 0.0008 | 0.0000 | 43.0002 | 0.0000 | 26.0118 |
| +0.037 | 7.56×10¹⁸ | 90.6779 | −0.0004 | 0.0000 | 69.6937 | 0.0000 | 42.9106 |
| +0.057 | 1.19×10¹⁹ | 137.5060 | −0.0009 | 0.0000 | 103.5450 | 0.0000 | 65.2459 |
| +0.077 | 1.77×10¹⁹ | 194.7110 | 0.0002 | 0.0000 | 142.7140 | 0.0000 | 92.5005 |
| +0.097 | 2.51×10¹⁹ | 261.2900 | 0.0052 | 0.0000 | 185.0470 | 0.0000 | 123.9880 |
| +0.117 | 3.43×10¹⁹ | 336.6510 | 0.0134 | 0.0000 | 228.4880 | 0.0000 | 159.1070 |
| +0.137 | 4.56×10¹⁹ | 420.7550 | 0.0270 | 0.0000 | 271.2120 | 0.0000 | 197.4360 |
| +0.157 | 5.97×10¹⁹ | 514.3100 | 0.0521 | 0.0000 | 311.6670 | 0.0000 | 238.7750 |

Between those rows, the 1.0×10¹⁷ electrons per cm³ of a net doping of 10¹⁷ have this σ/τ, in the same unit:

```
    1.2975     0.0002     0.0000
    0.0002     1.0332     0.0000
    0.0000     0.0000     0.6085
```

Dividing by ne²/mₑ = 0.2818, also in that unit, gives 1/m in 1/mₑ:

```
    4.604     0.001     0.000
    0.001     3.667     0.000
    0.000     0.000     2.160
```

Its principal masses are 0.22 along [1 0 0], 0.27 along [1 1 −1] and 0.46 along [0 1 1]. The conductivity mass of grains side by side is their harmonic mean, 0.288 mₑ. The Fermi level lies 0.091 eV from the edge, inside the gap, where one parabolic band of free electrons would hold 7.28×10¹⁷ per cm³. The density-of-states mass is therefore (1.00×10¹⁷/7.28×10¹⁷)^(2/3) = 0.266 mₑ.

With four different tenths of the k-points left out of the fit, though never the two at the edges, the conductivity mass is 0.2874, 0.2877, 0.2873 and 0.2872. Its largest change, 4.6×10⁻⁴ mₑ, is taken as the error from the sampling. BoltzTraP2's four fits and sums, for both carriers, took 11 s on 4 CPUs (AMD EPYC).

Hotter carriers reach further from the edge, where a band is no longer a parabola and other valleys begin:

| Carriers | T (K) | Lightest | Middle | Heaviest | Conductivity mass | Density-of-states mass |
| --- | --- | --- | --- | --- | --- | --- |
| holes | 300 | 0.343 | 2.00 | 2.35 | 0.781 | 1.02 |
| holes | 600 | 0.605 | 3.04 | 3.99 | 1.34 | 1.39 |
| holes | 900 | 1.03 | 4.14 | 5.63 | 2.16 | 1.75 |
| electrons | 300 | 0.217 | 0.273 | 0.463 | 0.288 | 0.266 |
| electrons | 600 | 0.301 | 0.448 | 0.666 | 0.425 | 0.335 |
| electrons | 900 | 0.471 | 0.903 | 1.19 | 0.737 | 0.473 |

### The undoped crystal

A band holds carriers as N = 2(m kT/2πħ²)^(3/2) levels at its edge would, with m the density-of-states mass above. Heat then excites nᵢ = √(N_c N_v) exp(−E_g/2kT) of each kind. The gap is 0.644 + 0.329 = 0.973 eV, with the correction from the dielectric-dependent hybrid of r²SCAN, and is kept at its value for atoms at rest. Hybrids differ in how much exact exchange they mix in, and so in the gap. In the calculation of this polymorph's optics, HSE06 widens it by 0.742 − 0.608 = 0.134 eV. That would multiply nᵢ at 300 K by exp((0.329 − 0.134) eV/2kT), which is about 43, and shows how uncertain nᵢ is.

| T (K) | N_c (per cm³) | N_v (per cm³) | E_g/2kT | nᵢ (per cm³) | Fermi level above the valence top (eV) |
| --- | --- | --- | --- | --- | --- |
| 300 | 3.45×10¹⁸ | 2.60×10¹⁹ | 18.82 | 6.32×10¹⁰ | 0.513 |
| 600 | 1.38×10¹⁹ | 1.16×10²⁰ | 9.41 | 3.26×10¹⁵ | 0.542 |
| 900 | 4.24×10¹⁹ | 3.02×10²⁰ | 6.27 | 2.13×10¹⁷ | 0.563 |

### The Hall effect

With one kind of carrier alone, a Hall measurement gives n/r in place of the carriers' density n. With one time between collisions, the factor r is 1 for a single parabolic band, and departs from it where bands are warped or where light and heavy carriers conduct together. The sums were taken on a mesh of 75×45×45. For each carrier, S is the sum of v²(−∂f/∂E) along an axis, in 1/mₑ, and A is that of the slopes times the band's curvature in the plane of two axes, in 1/mₑ². For a field along axis 3, r₃ = A₁₂/(S₁S₂), and likewise for the others. None is given where the carriers would have to move along an axis with a mass over 3, since they would hop. A time that changes with energy would raise r. The fit and these sums took 8 s on 16 CPUs (AMD EPYC).

For holes, axes 1, 2 and 3 lie along [−1 0 0], [1 1 −1] and [0 1 1].

| T (K) | Per cm³ | S₁ | S₂ | S₃ | A₂₃ | A₁₃ | A₁₂ | r₁ | r₂ | r₃ |
| --- | --- | --- | --- | --- | --- | --- | --- | --- | --- | --- |
| 300 | 10¹⁷ | 2.912 | 0.5002 | 0.4257 | 0.2282 | 1.327 | 1.532 | 1.07 | 1.07 | 1.05 |
| 300 | 10¹⁹ | 2.854 | 0.4908 | 0.4120 | 0.2180 | 1.265 | 1.480 | 1.08 | 1.08 | 1.06 |
| 300 | 10²⁰ | 2.379 | 0.4097 | 0.3116 | 0.1470 | 0.8369 | 1.081 | 1.15 | 1.13 | 1.11 |
| 600 | 10¹⁷ | 1.652 | 0.3287 | 0.2508 | 0.09352 | 0.5357 | 0.7156 | 1.13 | 1.29 | 1.32 |
| 600 | 10¹⁹ | 1.629 | 0.3255 | 0.2475 | 0.09100 | 0.5209 | 0.7003 | 1.13 | 1.29 | 1.32 |
| 600 | 10²⁰ | 1.443 | 0.3009 | 0.2237 | 0.07241 | 0.4123 | 0.5850 | 1.08 | 1.28 | 1.35 |
| 900 | 10¹⁷ | 0.9686 | 0.2417 | 0.1776 | 0.04616 | 0.2511 | 0.3928 | 1.07 | 1.46 | 1.68 |
| 900 | 10¹⁹ | 0.9605 | 0.2407 | 0.1767 | 0.04552 | 0.2473 | 0.3886 | 1.07 | 1.46 | 1.68 |
| 900 | 10²⁰ | 0.8929 | 0.2323 | 0.1695 | 0.04041 | 0.2169 | 0.3546 | 1.03 | 1.43 | 1.71 |

For electrons, axes 1, 2 and 3 lie along [−1 0 0], [−1 −1 1] and [0 1 1].

| T (K) | Per cm³ | S₁ | S₂ | S₃ | A₂₃ | A₁₃ | A₁₂ | r₁ | r₂ | r₃ |
| --- | --- | --- | --- | --- | --- | --- | --- | --- | --- | --- |
| 300 | 10¹⁷ | 4.605 | 3.667 | 2.159 | 8.135 | 10.13 | 17.41 | 1.03 | 1.02 | 1.03 |
| 300 | 10¹⁹ | 4.161 | 3.161 | 1.972 | 6.444 | 8.389 | 13.65 | 1.03 | 1.02 | 1.04 |
| 300 | 10²⁰ | 2.627 | 1.353 | 1.176 | 1.578 | 3.270 | 3.913 | 0.99 | 1.06 | 1.10 |
| 600 | 10¹⁷ | 3.321 | 2.231 | 1.502 | 4.156 | 5.830 | 9.059 | 1.24 | 1.17 | 1.22 |
| 600 | 10¹⁹ | 3.112 | 1.999 | 1.394 | 3.527 | 5.145 | 7.748 | 1.27 | 1.19 | 1.25 |
| 600 | 10²⁰ | 2.194 | 1.012 | 0.8683 | 1.211 | 2.478 | 3.081 | 1.38 | 1.30 | 1.39 |
| 900 | 10¹⁷ | 2.125 | 1.109 | 0.8418 | 1.735 | 2.811 | 4.008 | 1.86 | 1.57 | 1.70 |
| 900 | 10¹⁹ | 2.054 | 1.039 | 0.8029 | 1.575 | 2.620 | 3.676 | 1.89 | 1.59 | 1.72 |
| 900 | 10²⁰ | 1.656 | 0.6649 | 0.5789 | 0.7897 | 1.630 | 2.048 | 2.05 | 1.70 | 1.86 |

### Limits

A mass's error bar is its largest change when a tenth of the k-points is left out of the fit. That covers the sampling alone, and not the functional or the model. Spin–orbit coupling is left out of S16, though heavy elements make up much of a band edge in the run that relaxed the cell, so that side's mass is uncertain. No Boltzmann mobility is given. It would need the static permittivity and the elastic constants of this cell from DFT. Whether the crystal can be doped is a question for its defects.
